# Simulated properties of Ga3CoCl6, polymorph F2

The nominal charges in Ga3CoCl6 are Ga +1, Co +3 and Cl -1. A structure search gave the polymorphs and their orderings their names. “The learned potential” is the interatomic potential of that search. Our DFT code, like VASP, is a plane-wave DFT code. These logs supplement a report on the compound, whose other calculations supply the inputs that aren't derived here.

F2-1, one ordering of polymorph F2, as relaxed in r²SCAN+rVV10 with no U, in fractional coordinates:
P1; a 7.521, b 9.332, c 15.166, α 103.0, β 92.5, γ 110.0
Ga 0.430 0.521 0.512
Ga 0.776 0.814 0.380
Ga 0.968 0.794 0.198
Ga 0.382 0.776 0.251
Ga 0.596 0.707 0.076
Ga 0.766 0.040 0.234
Ga 0.400 0.349 0.913
Ga 0.578 0.216 0.735
Ga 0.185 0.982 0.777
Ga 0.008 0.221 0.799
Ga 0.215 0.087 0.613
Ga 0.353 0.458 0.726
Co 0.677 0.383 0.310
Co 0.673 0.776 0.231
Co 0.010 0.031 0.010
Co 0.296 0.229 0.762
Cl 0.865 0.622 0.421
Cl 0.019 0.175 0.163
Cl 0.238 0.948 0.316
Cl 0.118 0.847 0.075
Cl 0.575 0.511 0.216
Cl 0.559 0.151 0.188
Cl 0.671 0.889 0.993
Cl 0.078 0.580 0.203
Cl 0.471 0.742 0.475
Cl 0.293 0.547 0.998
Cl 0.854 0.251 0.367
Cl 0.397 0.334 0.388
Cl 0.337 0.183 0.009
Cl 0.641 0.546 0.624
Cl 0.881 0.412 0.769
Cl 0.468 0.113 0.537
Cl 0.003 0.840 0.860
Cl 0.121 0.815 0.632
Cl 0.163 0.444 0.573
Cl 0.713 0.024 0.713
Cl 0.900 0.209 0.937
Cl 0.953 0.031 0.503
Cl 0.388 0.702 0.787
Cl 0.709 0.517 0.985
Ga has 1 to 4 Cl at 2.17–2.73 Å (uncounted ones from 2.62); Co has 0 to 6 Cl at 2.28–2.54 Å; Ga–Co contacts of 2.21–2.31 Å.
By those neighbours, the Ga polyhedra share corners and edges with one another and form isolated groups; the Co polyhedra share corners with one another and form isolated groups. All the bonds between cations and anions together form isolated groups and sheets.

A calculation below may use another cell or other axes, or relax the structure again.

## Magnetism of Ga3CoCl6, polymorph F2

These runs look for the magnetic ground state. They fix a Hubbard U, try several fillings of the open shells, and go on to compare spin orders where there are any to compare.

Starting structure, polymorph F2 (state F2-1), as r²SCAN+rVV10 relaxed it
atoms  volume (Å³ an atom)
40     24.148

Our DFT code, linear response in r²SCAN+U, polymorph F2, in a first state, with U in = Co 4.0 eV, cell repeated 1×1×1
Crystal: 40 atoms, lattice volume = 965.919 Å³
Co (atom 24 and its equivalents): n₀ = 7.2375, χ₀ = -0.0808 eV⁻¹, χ = -0.0609 eV⁻¹, U = 4.040 eV
Co (atom 25 and its equivalents): n₀ = 8.0856, χ₀ = -0.4943 eV⁻¹, χ = -0.1003 eV⁻¹, U = 7.949 eV
Co (atom 26 and its equivalents): n₀ = 7.2259, χ₀ = -0.0746 eV⁻¹, χ = -0.0579 eV⁻¹, U = 3.885 eV
Co (atom 27 and its equivalents): n₀ = 8.1902, χ₀ = -0.5225 eV⁻¹, χ = -0.0930 eV⁻¹, U = 8.846 eV

Our DFT code, linear response in r²SCAN+U, polymorph F2, in the lowest state of an earlier search, with U in = Co 6.18 eV, cell repeated 1×1×1
Crystal: 40 atoms, lattice volume = 965.919 Å³
Co (atom 24 and its equivalents): n₀ = 7.1882, χ₀ = -0.0573 eV⁻¹, χ = -0.0464 eV⁻¹, U = 4.105 eV
Co (atom 25 and its equivalents): n₀ = 8.0182, χ₀ = -0.3195 eV⁻¹, χ = -0.0973 eV⁻¹, U = 7.147 eV
Co (atom 26 and its equivalents): n₀ = 7.1791, χ₀ = -0.0529 eV⁻¹, χ = -0.0436 eV⁻¹, U = 3.997 eV
Co (atom 27 and its equivalents): n₀ = 8.1541, χ₀ = -0.4157 eV⁻¹, χ = -0.1032 eV⁻¹, U = 7.285 eV

Our DFT code, linear response in r²SCAN+U, polymorph F2, in the lowest state of the search below, with U in = Co 5.63 eV, cell repeated 1×1×1
Crystal: 40 atoms, lattice volume = 965.919 Å³
Co (atom 24 and its equivalents): n₀ = 7.1997, χ₀ = -0.0624 eV⁻¹, χ = -0.0496 eV⁻¹, U = 4.155 eV
Co (atom 25 and its equivalents): n₀ = 8.0425, χ₀ = -0.3601 eV⁻¹, χ = -0.0993 eV⁻¹, U = 7.291 eV
Co (atom 26 and its equivalents): n₀ = 7.1902, χ₀ = -0.0575 eV⁻¹, χ = -0.0466 eV⁻¹, U = 4.047 eV
Co (atom 27 and its equivalents): n₀ = 8.2150, χ₀ = -0.4714 eV⁻¹, χ = -0.0966 eV⁻¹, U = 8.231 eV

U by element, polymorph F2. The U used comes from the state before the last search, as the mean over that element's sites, and the last column is how far it moves when recalculated in that search's lowest state
element  U used (eV)  from             change (eV)
Co       5.63         linear response  0.3

Occupation-matrix control in r²SCAN+U, polymorph F2, Co with 7 electrons on two of the cell's four Co ions, over which the whole cell's energy is shared, while the others start as they last ended: 12 of 12 starts converged (the shell has 10 high-spin fillings), and the lowest 10 are listed
start                            above lowest (eV an ion)  gap (eV)  moments (μB)
↑ z2 xz yz x2-y2 xy, ↓ x2-y2 xy  0.0000                    2.07      Co |m| 0.27 to 2.74
↑ z2 xz yz x2-y2 xy, ↓ xz yz     0.1961                    2.05      Co |m| 0.29 to 2.73
↑ z2 xz yz x2-y2 xy, ↓ xz xy     0.2071                    2.05      Co |m| 0.29 to 2.73
↑ z2 xz yz x2-y2 xy, ↓ yz xy     0.2315                    2.07      Co |m| 0.30 to 2.72
↑ z2 xz yz x2-y2 xy, ↓ z2 xy     0.4116                    2.06      Co |m| 0.27 to 2.77
↑ z2 xz yz x2-y2 xy, ↓ xz x2-y2  0.5335                    2.05      Co |m| 0.27 to 2.76
↑ z2 xz yz x2-y2 xy, ↓ z2 xz     0.5336                    2.05      Co |m| 0.27 to 2.76
↑ z2 xz yz x2-y2 xy, ↓ z2 yz     0.5791                    2.04      Co |m| 0.27 to 2.77
↑ z2 xz yz x2-y2 xy, ↓ yz x2-y2  0.5791                    2.04      Co |m| 0.28 to 2.77
↑ z2 xz yz xy, ↓ xz yz xy        0.9414                    1.96      Co |m| 0.39 to 0.98

Occupation-matrix control in r²SCAN+U, polymorph F2, Co with 6 electrons on two of the cell's four Co ions, over which the whole cell's energy is shared, while the others start as they last ended: 9 of 9 starts converged (the shell has 5 high-spin fillings), and the lowest 9 are listed. Heights are counted from the state that the search began with, which lies below them all
start                         above lowest (eV an ion)  gap (eV)  moments (μB)
↑ z2 xz yz xy, ↓ yz xy        0.0001                    2.07      Co |m| 0.39 to 2.74
↑ xz yz x2-y2 xy, ↓ yz xy     0.0001                    2.07      Co |m| 0.37 to 2.74
↑ xz yz xy, ↓ xz yz xy        0.0442                    2.67      Co |m| 0.00 to 2.74
↑ z2 yz xy, ↓ z2 yz xy        0.0442                    2.67      Co |m| 0.00 to 2.74
↑ z2 xz yz x2-y2 xy, ↓ z2     0.3421                    0.22      Co |m| 0.43 to 2.74
↑ z2 xz yz x2-y2 xy, ↓ xy     0.3422                    0.22      Co |m| 0.47 to 2.74
↑ z2 xz yz x2-y2 xy, ↓ x2-y2  0.3569                    0.24      Co |m| 0.53 to 2.74
↑ z2 xz yz x2-y2 xy, ↓ yz     0.3570                    0.24      Co |m| 0.52 to 2.74
↑ z2 xz yz x2-y2 xy, ↓ xz     0.3711                    0.20      Co |m| 0.51 to 2.74

Our DFT code, U-ramping in r²SCAN+U, polymorph F2 (some columns)
ramp step   1: up U = 0.0000 eV  F+E_penalty+E_count = -92055.46010085 eV  (n_scf = 82, accepted)
ramp step   2: up U = 0.2500 eV  F+E_penalty+E_count = -92055.00926181 eV  (n_scf = 30, accepted)
ramp step   3: up U = 0.5000 eV  F+E_penalty+E_count = -92054.56245670 eV  (n_scf = 31, accepted)
ramp step  11: up U = 4.5000 eV  F+E_penalty+E_count = -92047.89522340 eV  (n_scf = 65, accepted)
ramp step  12: up U = 5.2500 eV  F+E_penalty+E_count = -92046.73653224 eV  (n_scf = 77, accepted)
ramp step  13: up U = 5.6300 eV  F+E_penalty+E_count = — eV  (n_scf = 90, rejected: unconverged)
ramp step  14: up U = 5.4400 eV  F+E_penalty+E_count = -92046.44728437 eV  (n_scf = 60, accepted)
ramp step  15: up U = 5.6300 eV  F+E_penalty+E_count = — eV  (n_scf = 90, rejected: unconverged)
ramp step  16: up U = 5.5350 eV  F+E_penalty+E_count = — eV  (n_scf = 90, rejected: unconverged)
ramp step  17: up U = 5.4875 eV  F+E_penalty+E_count = -92046.37524352 eV  (n_scf = 47, accepted)
ramp step  18: up U = 5.5350 eV  F+E_penalty+E_count = — eV  (n_scf = 90, rejected: unconverged)
ramp step  19: up U = 5.5112 eV  F+E_penalty+E_count = -92046.33926825 eV  (n_scf = 76, accepted)
ramp step  20: up U = 5.5350 eV  F+E_penalty+E_count = — eV  (n_scf = 90, rejected: unconverged)
ramp step  21: up U = 5.5231 eV  F+E_penalty+E_count = -92046.32129720 eV  (n_scf = 78, accepted)
(the later steps, up to the full U, are left out; the next table has where the ramp ended)

The routes to the ground state at that U, polymorph F2. Each is named for its start, which the run is free to leave. The fillings tried have the nominal charge's count of electrons, or one within an electron of it. Where none of them beat the state that the search began with, an element's lowest filling is that state's
route                          E (eV)        gap (eV)  moments (μB)
lowest of all                  -92046.2554   2.07      Co +2.70,+0.90,+2.74,+0.27
each element's lowest filling  -92046.25533  2.076     Co +2.70,+0.89,+2.74,+0.30
Our code's search              -92046.24904  2.059     Co +2.70,+0.91,+2.74,-0.37
U-ramping                      -92046.16046  2.52      Co +2.70,+0.01,+2.74,+0.34

Unlike fillings after relaxation of the cell and atoms in r²SCAN+U+D4, polymorph F2. The spin orders are calculated on filling 1
state      atoms  volume (Å³ an atom)  space group  E (eV)        gap (eV)  moments (μB)
filling 1  40     25.266               P1           -92050.36227  1.195     Co +2.72,+1.35,+2.76,-1.31 Ga |m| 0.00 to 0.12
filling 2  40     25.278               P1           -92050.33973  1.24      Co +2.72,+1.35,+2.76,-1.31 Ga |m| 0.00 to 0.12
filling 3  40     25.079               P1           -92048.45478  1.14      Co +0.99,+1.34,+0.96,-1.33 Ga |m| 0.00 to 0.12

The same in HSE06+D4, polymorph F2
state      E (eV)        gap (eV)  moments (μB)
filling 1  -91868.61545  2.691     Co +2.66,+0.01,+2.70,+0.00
filling 2  -91868.59075  2.716     Co +2.67,+0.06,+2.70,+0.00
filling 3  -91866.9296   2.327     Co +0.96,-0.00,+0.92,-0.00

The primitive cell to which the supercells and wavevectors below refer, and its spins, polymorph F2
a =   7.6530   0.0370   0.0066  (Å; length 7.653)
b =  -3.2064   8.8040   0.0097  (Å; length 9.370)
c =  -0.6682  -3.8838  14.9672  (Å; length 15.477)
element  fractional position   moment (μB)
Co       0.6821 0.3846 0.3123  +2.72
Co       0.6718 0.7787 0.2300  +1.35
Co       0.0066 0.0330 0.0061  +2.76
Co       0.3016 0.2298 0.7640  -1.31

Collinear spin orders in r²SCAN+U, polymorph F2: the lowest 14 of 36, each against parallel spins in its own supercell (rows of the matrix on the primitive cell)
supercell    spins     above parallel (meV a primitive cell)  gap (eV)
110/020/001  uuuddddu  -33.551                                1.50
101/011/002  uudddduu  -29.818                                1.43
100/020/001  uududdud  -29.750                                1.43
101/011/002  uuuddddu  -29.188                                1.44
100/011/002  udddduuu  -23.478                                1.46
101/011/002  uuuudddd  -21.078                                1.43
101/011/002  uduududd  -21.076                                1.42
100/020/001  ududdudu  -20.921                                1.43
100/020/001  uuuddddu  -20.901                                1.39
101/011/002  uududdud  -20.448                                1.43
101/011/002  udduduud  -20.435                                1.44
100/020/001  uudddduu  -20.343                                1.39
100/020/001  udddduuu  -20.247                                1.43
101/010/002  udddduuu  -19.401                                1.27

The order that is called the lowest from here on, polymorph F2
uuuddddu in 110/020/001

Heisenberg fit, E = −Σ J s·s′ over pairs of unit spins within 8.5 Å, polymorph F2: 36 orders, rms energy 17.952 meV, rms miss of an order that is left out 11.091 meV
pair   distance (Å)  pairs a cell  J (meV)         error (meV)
Co–Co  4.19–4.19     1             -0.719          1.671
Co–Co  4.85–4.85     1             -3.212          1.520
Co–Co  4.95–4.95     1             -1.104          1.577
Co–Co  5.51–5.51     1             -2.201          1.284
Co–Co  6.26–6.29     2             not determined
Co–Co  7.11–7.11     1             not determined
Co–Co  7.34–7.39     2             not determined
Co–Co  7.53–7.53     1             not determined
Co–Co  7.63–7.65     6             not determined
Co–Co  7.74–7.74     1             not determined
Co–Co  7.93–7.93     1             not determined
Co–Co  8.31–8.34     2             not determined
Co–Co  8.50–8.50     1             not determined

No Monte Carlo for polymorph F2, as the fit doesn't determine the couplings: it misses an order that is left out by over two fifths of the rms energy
range of the orders' energies, a spin, over k_B (K): 97.3

The lowest order after its own relaxation in r²SCAN+U+D4, polymorph F2. A supercell has its own k-mesh, so this energy doesn't compare with the primitive cell's
state         atoms  volume (Å³ an atom)  space group  E (eV)         gap (eV)  moments (μB)
lowest order  80     25.17                P1           -184100.83775  1.155     Co +2.72,+1.35,+2.76,-1.41,-2.72,-1.35,-2.76,+1.41 Ga |m| 0.00 to 0.12



Our DFT code, the lowest of the runs with spin–orbit coupling, polymorph F2. Fully relativistic potentials give this energy a zero of its own.
r²SCAN+U gives a shell that isn't half full too little orbital moment, in an f shell by several times, so its orbital and total moments here are unreliable
Magnetization: |M| = 0.0000 μB,  M = (+0.0000, -0.0000, +0.0000) μB
E sigma→0 (E₀):  -184006.013375 eV
--- Hubbard shell moments (per corrected site; Tr N in electrons; μ in μ_B) ---
  shell 0 (Co): Tr N=7.1860  μ_S=(-0.0001, +2.7889, +0.0000)  μ_L=(-0.0061, +0.1007, +0.0009)  μ=(-0.0062, +2.8895, +0.0009)
  shell 1 (Co): Tr N=7.8984  μ_S=(+0.0001, +1.4063, +0.0002)  μ_L=(-0.0002, +0.0614, -0.0003)  μ=(-0.0001, +1.4676, -0.0002)
  shell 2 (Co): Tr N=7.1775  μ_S=(+0.0000, +2.8027, +0.0001)  μ_L=(+0.0021, +0.0952, +0.0000)  μ=(+0.0021, +2.8979, +0.0001)
  shell 3 (Co): Tr N=7.8863  μ_S=(-0.0003, -1.4583, +0.0001)  μ_L=(-0.0016, -0.0619, -0.0021)  μ=(-0.0019, -1.5202, -0.0020)
  shell 4 (Co): Tr N=7.1860  μ_S=(+0.0001, -2.7889, -0.0000)  μ_L=(+0.0061, -0.1007, -0.0009)  μ=(+0.0062, -2.8895, -0.0009)
  (the other shells' lines are left out)

Our DFT code, high-frequency dielectric response in HSE06, polymorph F2
The run left the spins that it started with, so it sets no share of exact exchange, and the final method is HSE06+D4.

On the structure relaxed in HSE06+D4, polymorph F2 (80 atoms, P1, 24.057 Å³ an atom). The gaps are between the points of a coarse k-mesh, and so are upper limits
method and order          E (eV)         gap (eV)  net moment (μB)  moments (μB)
HSE06+D4, lowest order    -183738.5478   3.087     0.0              Co +2.65,+0.02,+2.68,-0.00,-2.65,-0.02,-2.68,+0.00
HSE06+D4, parallel spins  -183738.54734  3.057     12.0             Co +2.65,+0.01,+2.68,-0.00,+2.65,+0.01,+2.68,-0.00
runs in which some moments turned over or changed size, to under a third, and which so ended in another state than they started in: that relaxation

The lowest order's own cell after that relaxation, and its moments over 0.3 μB, polymorph F2. Some moments turned over or were lost in that relaxation, so this is no longer the lowest order
a =   4.3120   8.7201  -0.0105  (Å; length 9.728)
b = -10.7237   8.7445  -0.0223  (Å; length 13.837)
c =  -0.6318  -3.8843  14.6727  (Å; length 15.191)
element  fractional position   moment (μB)
Co       0.5310 0.8506 0.3104  +2.65
Co       0.0245 0.0122 0.0098  +2.68
Co       0.0309 0.3506 0.3104  -2.65
Co       0.5245 0.5122 0.0098  -2.68

Our DFT code, HSE06+D4, polymorph F2: the lowest order once more, with slower mixing and whole bands filled, since none of the final hybrid runs ended in it. It is on the structure that r²SCAN+U+D4 relaxed, at 500 eV and on a 2×1×1 k-mesh
Crystal: 80 atoms, lattice volume = 2013.600 Å³
Magnetization: 0.0000 μB (392.0000 up, 392.0000 down)
Absolute magnetization: 13.4736 μB (∫|ρ↑−ρ↓|, with the PAW one-centre terms)
E sigma→0 (E₀):  -183736.854183 eV
gap on that mesh (eV): 2.310
element  moment in r²SCAN+U (μB)  in HSE06 (μB)
Co       +2.72                    +2.66
Co       +1.35                    +0.05
Co       +2.76                    +2.70
Co       -1.41                    -0.26
Co       -2.72                    -2.66
Co       -1.35                    -0.05
Co       -2.76                    -2.70
Co       +1.41                    +0.26
runs in which some moments turned over or changed size, to under a third, and which so ended in another state than they started in: this one

### Limits

An order is the lowest only among the collinear ones that were tried, and on the one state of the open shells that they started from. Any temperature is for classical spins with fitted couplings. For an open f shell that isn't half filled, those leave out the shell's large anisotropy, and the temperature is no prediction.

## The Hubbard U of Ga3CoCl6, polymorph F2

Semilocal functionals spread the electrons of a partly filled d or f shell too far, because each electron partly repels itself. DFT+U adds a penalty on fractional occupations of that shell, and its strength U has to come from somewhere. Here it is calculated in two ways, in VASP 6.6.1 with r²SCAN.

The structure is state F2-1 of polymorph F2. These are its lattice vectors in Å, and its atoms with their fractional coordinates:

```
   7.5208    0.0000    0.0000
  -3.1934    8.7681    0.0000
  -0.6504   -3.8787   14.6477
1 Cl 0.8645 0.6221 0.4213
2 Cl 0.0187 0.1745 0.1634
3 Cl 0.2380 0.9479 0.3157
4 Cl 0.1179 0.8469 0.0752
5 Cl 0.5745 0.5108 0.2162
6 Cl 0.5594 0.1510 0.1876
7 Cl 0.6709 0.8892 0.9930
8 Cl 0.0782 0.5799 0.2027
9 Cl 0.4714 0.7419 0.4753
10 Cl 0.2928 0.5474 0.9982
11 Cl 0.8542 0.2511 0.3670
12 Cl 0.3971 0.3336 0.3885
13 Cl 0.3375 0.1831 0.0087
14 Cl 0.6413 0.5458 0.6238
15 Cl 0.8811 0.4121 0.7687
16 Cl 0.4683 0.1128 0.5369
17 Cl 0.0031 0.8400 0.8596
18 Cl 0.1213 0.8146 0.6317
19 Cl 0.1634 0.4442 0.5733
20 Cl 0.7132 0.0241 0.7127
21 Cl 0.8995 0.2086 0.9370
22 Cl 0.9529 0.0308 0.5026
23 Cl 0.3884 0.7015 0.7871
24 Cl 0.7085 0.5165 0.9850
25 Co 0.6769 0.3825 0.3101
26 Co 0.6733 0.7756 0.2306
27 Co 0.0102 0.0305 0.0100
28 Co 0.2963 0.2288 0.7623
29 Ga 0.4302 0.5206 0.5123
30 Ga 0.7760 0.8137 0.3797
31 Ga 0.9684 0.7942 0.1982
32 Ga 0.3824 0.7756 0.2508
33 Ga 0.5963 0.7075 0.0756
34 Ga 0.7660 0.0395 0.2344
35 Ga 0.3999 0.3495 0.9126
36 Ga 0.5782 0.2162 0.7351
37 Ga 0.1847 0.9820 0.7767
38 Ga 0.0083 0.2213 0.7993
39 Ga 0.2146 0.0871 0.6129
40 Ga 0.3526 0.4582 0.7263
```

### The U that matches a hybrid functional

A hybrid functional removes part of the same self-interaction error as a U does, with no parameter for each element. So one way to fix U is to ask at which value r²SCAN+U leaves the same moment on the open shell as HSE06 does. That moment measures how far the shell's electrons are shared with its neighbours. All these runs have the cell of 40 atoms, a 2×2×1 k-mesh and a cutoff of 500 eV, so that they can be compared directly. The U has Dudarev's form, in which it stands for U − J. Every run starts from the orbitals at U = 4 eV, directly or through its neighbours in U, and is restarted if it doesn't settle, sometimes from free atoms. The inputs shown are excerpts, and the cycles shown are the last start's last. HSE06 has PRECFOCK = Fast. In the tables of moments, ion 25 is Co, ion 26 is Co, ion 27 is Co, ion 28 is Co.

#### r²SCAN+U at U = 0 eV

```
DAV:  12    -0.380955532986E+03   -0.11698E-03   -0.43009E-04  3864   0.230E-01    0.613E-02
DAV:  13    -0.380955528050E+03    0.49366E-05   -0.98860E-05  2656   0.127E-01
   1 F= -.38095553E+03 E0= -.38095553E+03  d E =-.364989E-23  mag=     6.0000

 magnetization (x)
# of ion       s       p       d       f       tot
   25        0.011   0.010   2.533  -0.000   2.554
   26       -0.000   0.000   0.025   0.000   0.025
   27        0.009   0.007   2.575   0.000   2.591
   28       -0.000   0.000   0.003   0.000   0.003
```

| Spin | Highest filled level (eV) | Lowest empty level (eV) |
| --- | --- | --- |
| 1 | 1.9915 | 4.4495 |
| 2 | 2.0216 | 3.4165 |

The gap is 3.4165 − (2.0216) = 1.3949 eV.

#### r²SCAN+U at U = 2 eV

```
DAV:  12    -0.375473552669E+03   -0.33053E-03   -0.74889E-04  5032   0.290E-01    0.959E-02
DAV:  13    -0.375473551667E+03    0.10021E-05   -0.12012E-04  2792   0.128E-01
   1 F= -.37547355E+03 E0= -.37547355E+03  d E =-.311162E-71  mag=     6.0000

 magnetization (x)
# of ion       s       p       d       f       tot
   25        0.012   0.011   2.615  -0.000   2.637
   26       -0.000  -0.000   0.001   0.000   0.000
   27        0.010   0.008   2.643   0.000   2.661
   28       -0.000   0.000   0.001  -0.000   0.001
```

| Spin | Highest filled level (eV) | Lowest empty level (eV) |
| --- | --- | --- |
| 1 | 1.8461 | 4.5027 |
| 2 | 1.8142 | 4.1549 |

The gap is 4.1549 − (1.8461) = 2.3088 eV.

#### r²SCAN+U at U = 4 eV

```
ENCUT = 500
LASPH = True
LMAXMIX = 6
EDIFF = 3.9999999999999996e-05
ISMEAR = 0
SIGMA = 0.03
ISPIN = 2
LDAU = True
LDAUTYPE = 2
LDAUL = -1 2 -1
LDAUU = 0 4 0
LDAUJ = 0 0 0
METAGGA = R2SCAN
ISTART = 0
ICHARG = 2
```

```
DAV:  75    -0.370253832469E+03    0.16558E-02   -0.18659E-04  3176   0.335E-01    0.335E-01
DAV:  76    -0.370253838251E+03   -0.57820E-05   -0.16849E-04  3408   0.819E-02
   1 F= -.37025384E+03 E0= -.37025384E+03  d E =-.133594E-80  mag=     6.0005

 magnetization (x)
# of ion       s       p       d       f       tot
   25        0.013   0.012   2.674   0.000   2.698
   26       -0.001  -0.000  -0.056   0.000  -0.057
   27        0.011   0.010   2.695   0.000   2.716
   28        0.000   0.000   0.004   0.000   0.004
```

| Spin | Highest filled level (eV) | Lowest empty level (eV) |
| --- | --- | --- |
| 1 | 1.8259 | 4.5590 |
| 2 | 1.8041 | 4.5190 |

The gap is 4.5190 − (1.8259) = 2.6931 eV.

#### r²SCAN+U at U = 6 eV

```
DAV:  28    -0.365309934782E+03   -0.13181E-03   -0.21463E-04  3592   0.136E-01    0.243E-02
DAV:  29    -0.365309968849E+03   -0.34067E-04   -0.92915E-05  2752   0.128E-01
   1 F= -.36530997E+03 E0= -.36530997E+03  d E =-.971450E-78  mag=     6.0000

 magnetization (x)
# of ion       s       p       d       f       tot
   25        0.013   0.012   2.719   0.000   2.744
   26       -0.000  -0.000   0.000   0.000   0.000
   27        0.011   0.010   2.736   0.000   2.758
   28       -0.000  -0.000  -0.003   0.000  -0.003
```

| Spin | Highest filled level (eV) | Lowest empty level (eV) |
| --- | --- | --- |
| 1 | 1.8238 | 4.6134 |
| 2 | 1.8173 | 4.6146 |

The gap is 4.6134 − (1.8238) = 2.7896 eV.

#### r²SCAN+U at U = 8 eV

```
DAV:  22    -0.360631119437E+03    0.61869E-03   -0.68128E-04  4600   0.404E-01    0.179E-01
DAV:  23    -0.360631099312E+03    0.20125E-04   -0.28553E-04  3864   0.224E-01
   1 F= -.36063110E+03 E0= -.36063110E+03  d E =-.724557E-72  mag=     6.0000

 magnetization (x)
# of ion       s       p       d       f       tot
   25        0.013   0.012   2.753   0.000   2.778
   26       -0.000  -0.000  -0.018  -0.000  -0.018
   27        0.012   0.011   2.766   0.000   2.789
   28        0.000   0.000   0.010   0.000   0.011
```

| Spin | Highest filled level (eV) | Lowest empty level (eV) |
| --- | --- | --- |
| 1 | 1.8329 | 4.6187 |
| 2 | 1.8429 | 4.6517 |

The gap is 4.6187 − (1.8429) = 2.7758 eV.

#### HSE06

```
ENCUT = 500
LASPH = True
LMAXMIX = 6
EDIFF = 0.00015999999999999999
ISMEAR = 0
SIGMA = 0.03
ISPIN = 2
GGA = PE
LHFCALC = True
HFSCREEN = 0.20787
PRECFOCK = Fast
ISTART = 1
ICHARG = 0
```

```
DAV:  14    -0.178831600620E+03   -0.16884E-03   -0.47703E-04  2664   0.217E-01    0.549E-01
DAV:  15    -0.178831733001E+03   -0.13238E-03   -0.35124E-04  2648   0.215E-01
   1 F= -.17883173E+03 E0= -.17883173E+03  d E =-.531930E-35  mag=     6.0000

 magnetization (x)
# of ion       s       p       d       f       tot
   25        0.010   0.009   2.627   0.000   2.646
   26       -0.000   0.000  -0.009   0.000  -0.010
   27        0.008   0.007   2.653   0.000   2.669
   28       -0.000   0.000   0.002   0.000   0.002
```

| Spin | Highest filled level (eV) | Lowest empty level (eV) |
| --- | --- | --- |
| 1 | 1.5607 | 4.8351 |
| 2 | 1.5342 | 4.6578 |

The gap is 4.6578 − (1.5607) = 3.0971 eV.

The electrons didn't settle at U = 10 eV.

#### Matching

HSE06's gap is 3.0971 eV, and the scan's gaps run from 1.3949 to 2.7896 eV. No two neighbouring runs with a gap and HSE06's spin state lie on either side of it, so the gap fixes no U.

The gap reaches half of HSE06's at U = 0 + 2 × (1.5486 − 1.3949) / (2.3088 − 1.3949) = 0.34 eV. No shell that gets a U is given a lower one, so that the crystal stays clearly an insulator, as it is in HSE06.

Co's mean moment is 1.3227 μB in HSE06, and 1.3150 and 1.3572 at U = 2 and 4 eV. So U = 2 + 2 × (1.3227 − 1.3150) / (1.3572 − 1.3150) = 2.36 eV. Atom by atom the same working gives 2.41, 1.33, 2.38, 1.00, and those that match have a standard deviation of 0.63 eV. The moment changes by 0.0211 μB per eV there, so its last printed digit is worth 0.05 eV. In quadrature these give ± 0.63 eV, which is numerical only.

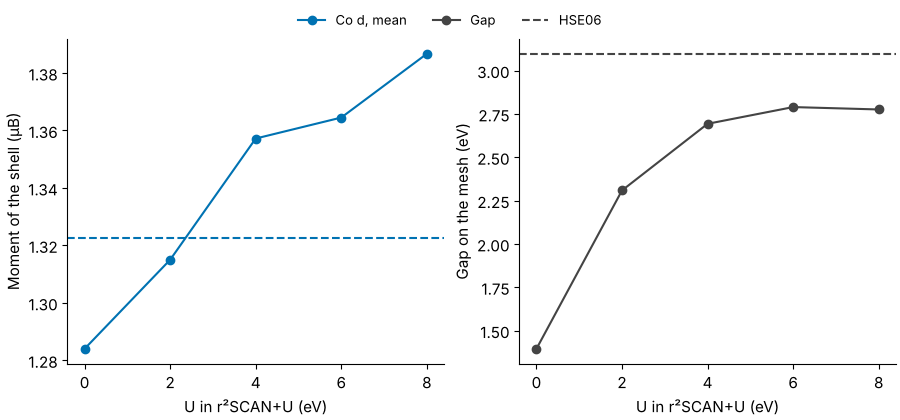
The open shell's moment (left) and the gap (right) in r²SCAN+U against U. The dashed lines are HSE06's values on the same cell and k-mesh.

### Linear response

The exact energy is straight between whole numbers of electrons, and a semilocal functional's is curved. DFT+U assumes that the same should hold for one shell. Linear response measures that curvature. The levels of one atom's shell are lowered by a small amount α, and the shell's electrons N are counted. With the density held the answer is χ₀ = dN/dα, which comes from the orbitals mixing anew, and in a metal also from their refilling. Once the density is self-consistent it is χ, which the electrons' repulsion has made smaller. Then U = 1/χ − 1/χ₀. In VASP the shift is LDAUTYPE = 3, whose LDAUU and LDAUJ lower the two spins' levels. It can't be joined with a U, so the state that answers is plain r²SCAN's. A meta-GGA's potential depends on the kinetic-energy density too, so that is held along with the density. The occupation matrices are held with them, which is why the bare count is read from the table of charges. Only the shifted atom's own answer is inverted, and not the matrix over all sites.

#### Co (atom 27), in a cell of 40 atoms

The cell is the primitive one, which puts the shifted atom's nearest image 7.52 Å away, and the k-mesh is 3×2×1. The shifted atom is made a species of its own, so these outputs number the ions anew, with it as ion 1. Of the other Co, ion 38 lies 6.06 Å from it, ion 39 lies 4.84 Å from it, ion 40 lies 4.82 Å from it.

The main lines of the ground state's input and its cycles, both from its last start if it needed several, the shell's occupation matrix for each spin, and the charges and moments:

```
ENCUT = 500
LASPH = True
LMAXMIX = 6
EDIFF = 8e-07
ISMEAR = 0
SIGMA = 0.03
ISPIN = 2
METAGGA = R2SCAN
LDAU = True
LDAUTYPE = 3
LDAUL = 2 -1 -1 2
LDAUU = 0 0 0 0
LDAUJ = 0 0 0 0
ISTART = 0
ICHARG = 2
```

```
       N       E                     dE             d eps       ncg     rms          rms(c)
DAV:   1     0.635206144491E+04    0.63521E+04   -0.16850E+05  4356   0.212E+03
DAV:   2     0.956733147153E+03   -0.53953E+04   -0.51716E+04  5176   0.745E+02
DAV:   3    -0.210660824970E+03   -0.11674E+04   -0.10866E+04  6700   0.462E+02
DAV:   4    -0.455340336103E+03   -0.24468E+03   -0.23241E+03  7472   0.282E+02
DAV:   5    -0.491952934520E+03   -0.36613E+02   -0.35480E+02  7376   0.114E+02
DAV:   6    -0.498017813740E+03   -0.60649E+01   -0.58731E+01  7552   0.319E+01    0.539E+01
DAV:   7    -0.394752706594E+03    0.10327E+03   -0.19688E+02  6696   0.181E+02    0.594E+01
DAV:   8    -0.378772202457E+03    0.15981E+02   -0.66543E+01  6496   0.167E+02    0.256E+01
DAV:   9    -0.381415136302E+03   -0.26429E+01   -0.19110E+01  7328   0.538E+01    0.354E+01
DAV:  10    -0.379004968779E+03    0.24102E+01   -0.10500E+01  7024   0.324E+01    0.185E+01
DAV:  11    -0.379497500932E+03   -0.49253E+00   -0.16078E+00  7328   0.126E+01    0.124E+01
DAV:  12    -0.380033010467E+03   -0.53551E+00   -0.40063E-01  7400   0.705E+00    0.108E+01
DAV:  13    -0.380400236494E+03   -0.36723E+00   -0.27785E+00  7432   0.252E+01    0.521E+00
DAV:  14    -0.380691259694E+03   -0.29102E+00   -0.12502E+00  7232   0.119E+01    0.413E+00
DAV:  15    -0.380855332568E+03   -0.16407E+00   -0.29855E-01  7144   0.952E+00    0.338E+00
DAV:  16    -0.380869693731E+03   -0.14361E-01   -0.91665E-02  7544   0.248E+00    0.377E+00
DAV:  17    -0.380862403280E+03    0.72905E-02   -0.33112E-02  7456   0.140E+00    0.464E+00
DAV:  18    -0.380888208156E+03   -0.25805E-01   -0.80519E-02  7072   0.471E+00    0.365E+00
DAV:  19    -0.380909347944E+03   -0.21140E-01   -0.83771E-02  7536   0.307E+00    0.317E+00
DAV:  20    -0.380914968443E+03   -0.56205E-02   -0.19174E-02  7360   0.144E+00    0.318E+00
DAV:  21    -0.380934197971E+03   -0.19230E-01   -0.29686E-02  7472   0.280E+00    0.248E+00
DAV:  22    -0.380944579486E+03   -0.10382E-01   -0.59872E-02  7208   0.368E+00    0.125E+00
DAV:  23    -0.380957248845E+03   -0.12669E-01   -0.17136E-02  7280   0.168E+00    0.131E+00
DAV:  24    -0.380961721376E+03   -0.44725E-02   -0.16284E-02  7176   0.176E+00    0.846E-01
DAV:  25    -0.380963576663E+03   -0.18553E-02   -0.11484E-02  7488   0.154E+00    0.597E-01
DAV:  26    -0.380965459706E+03   -0.18830E-02   -0.41227E-03  7456   0.906E-01    0.448E-01
DAV:  27    -0.380966491197E+03   -0.10315E-02   -0.14723E-03  7440   0.426E-01    0.428E-01
DAV:  28    -0.380966474679E+03    0.16518E-04   -0.96379E-04  7480   0.576E-01    0.294E-01
DAV:  29    -0.380966599399E+03   -0.12472E-03   -0.91479E-04  7432   0.632E-01    0.282E-01
DAV:  30    -0.380966572926E+03    0.26473E-04   -0.63077E-04  7128   0.424E-01    0.195E-01
DAV:  31    -0.380966551222E+03    0.21704E-04   -0.47126E-04  6960   0.351E-01    0.133E-01
DAV:  32    -0.380966699359E+03   -0.14814E-03   -0.41885E-04  6504   0.503E-01    0.122E-01
DAV:  33    -0.380966828581E+03   -0.12922E-03   -0.34686E-04  7320   0.223E-01    0.105E-01
DAV:  34    -0.380966898865E+03   -0.70284E-04   -0.12194E-04  6480   0.195E-01    0.867E-02
DAV:  35    -0.380966979166E+03   -0.80301E-04   -0.38217E-04  6488   0.365E-01    0.822E-02
DAV:  36    -0.380967194232E+03   -0.21507E-03   -0.28447E-04  7344   0.242E-01    0.784E-02
DAV:  37    -0.380967161658E+03    0.32574E-04   -0.57352E-04  6216   0.465E-01    0.111E-01
DAV:  38    -0.380967550705E+03   -0.38905E-03   -0.37165E-04  7320   0.294E-01    0.841E-02
DAV:  39    -0.380967464863E+03    0.85843E-04   -0.62777E-04  6248   0.478E-01    0.988E-02
DAV:  40    -0.380966818871E+03    0.64599E-03   -0.16491E-03  7112   0.725E-01    0.110E-01
DAV:  41    -0.380968143950E+03   -0.13251E-02   -0.57935E-04  6704   0.333E-01    0.438E-02
DAV:  42    -0.380967960901E+03    0.18305E-03   -0.64834E-04  6896   0.481E-01    0.533E-02
DAV:  43    -0.380968596112E+03   -0.63521E-03   -0.26865E-04  6304   0.130E-01    0.516E-02
DAV:  44    -0.380968651677E+03   -0.55566E-04   -0.46105E-05  5904   0.106E-01    0.452E-02
DAV:  45    -0.380968539685E+03    0.11199E-03   -0.17297E-04  6568   0.244E-01    0.312E-02
DAV:  46    -0.380968637008E+03   -0.97324E-04   -0.63861E-05  5448   0.892E-02    0.258E-02
DAV:  47    -0.380968653398E+03   -0.16390E-04   -0.14380E-05  4408   0.431E-02    0.146E-02
DAV:  48    -0.380968644879E+03    0.85199E-05   -0.69640E-06  3656   0.397E-02    0.955E-03
DAV:  49    -0.380968630974E+03    0.13905E-04   -0.23452E-05  4472   0.101E-01    0.908E-03
DAV:  50    -0.380968647687E+03   -0.16713E-04   -0.13759E-05  4016   0.599E-02    0.734E-03
DAV:  51    -0.380968645410E+03    0.22770E-05   -0.67947E-06  3784   0.390E-02    0.551E-03
DAV:  52    -0.380968655890E+03   -0.10480E-04   -0.65074E-06  3776   0.345E-02    0.411E-03
DAV:  53    -0.380968648462E+03    0.74284E-05   -0.18422E-06  3048   0.299E-02    0.330E-03
DAV:  54    -0.380968646421E+03    0.20406E-05   -0.12812E-06  3040   0.208E-02    0.331E-03
DAV:  55    -0.380968648373E+03   -0.19524E-05   -0.28854E-06  3544   0.210E-02    0.217E-03
DAV:  56    -0.380968650332E+03   -0.19592E-05   -0.37895E-07  2960   0.153E-02    0.139E-03
DAV:  57    -0.380968651998E+03   -0.16655E-05   -0.53436E-07  3008   0.159E-02    0.139E-03
DAV:  58    -0.380968651181E+03    0.81732E-06   -0.64466E-07  3064   0.800E-03    0.102E-03
DAV:  59    -0.380968650771E+03    0.40980E-06   -0.29105E-07  2920   0.112E-02
   1 F= -.38096865E+03 E0= -.38096865E+03  d E =-.151117E-27  mag=     6.0000
```

```
spin component  1
  0.9346  0.0049 -0.0072 -0.0013  0.0093
  0.0049  0.9227  0.0105 -0.0072  0.0026
 -0.0072  0.0105  0.9317 -0.0029  0.0001
 -0.0013 -0.0072 -0.0029  0.9282 -0.0003
  0.0093  0.0026  0.0001 -0.0003  0.9168
spin component  2
  0.2655 -0.0186  0.1217 -0.0156 -0.2772
 -0.0186  0.6435 -0.3069  0.1237 -0.1565
  0.1217 -0.3069  0.3880 -0.1032 -0.1674
 -0.0156  0.1237 -0.1032  0.0893 -0.0407
 -0.2772 -0.1565 -0.1674 -0.0407  0.6669
```

```
 total charge
# of ion       s       p       d       f       tot
    1        2.119   6.179   6.662   0.005  14.964
   38        2.130   6.197   6.670   0.006  15.003
   39        2.196   6.397   6.875   0.004  15.473
   40        2.211   6.445   6.886   0.003  15.545

 magnetization (x)
# of ion       s       p       d       f       tot
    1        0.009   0.007   2.575   0.000   2.592
   38        0.011   0.010   2.533  -0.000   2.554
   39       -0.000   0.000   0.025   0.000   0.025
   40       -0.000   0.000   0.003   0.000   0.003
```

The two traces add to 4.6340 + 2.0532 = 6.6872 d electrons. The table of charges is a slightly different projection, and has 6.662. A run with the density held has this input, and a self-consistent one ICHARG = 1 in place of 11:

```
ENCUT = 500
LASPH = True
LMAXMIX = 6
EDIFF = 8e-07
ISMEAR = 0
SIGMA = 0.03
ISPIN = 2
METAGGA = R2SCAN
LDAU = True
LDAUTYPE = 3
LDAUL = 2 -1 -1 2
LDAUU = 0.4 0.0 0.0 0.0
LDAUJ = 0.4 0.0 0.0 0.0
ISTART = 1
ICHARG = 11
```

With the density held, and LDAUU = 0 and LDAUJ = 0, which should give back the ground state:

```
DAV:   5    -0.380968650042E+03   -0.16109E-07   -0.16494E-07  2752   0.635E-03
DAV:   6    -0.380968650055E+03   -0.13708E-07   -0.13593E-07  2752   0.387E-03
   1 F= -.38096865E+03 E0= -.38096865E+03  d E =-.228084E-26  mag=     6.0000

 total charge
# of ion       s       p       d       f       tot
    1        2.119   6.179   6.662   0.005  14.964
   38        2.130   6.197   6.670   0.006  15.003
   39        2.196   6.397   6.875   0.004  15.473
   40        2.211   6.445   6.886   0.003  15.545

 magnetization (x)
# of ion       s       p       d       f       tot
    1        0.009   0.007   2.575   0.000   2.592
   38        0.011   0.010   2.533  -0.000   2.554
   39       -0.000   0.000   0.025   0.000   0.025
   40       -0.000   0.000   0.003   0.000   0.003
```

With the density held, and LDAUU = 0.4 and LDAUJ = 0.4:

```
DAV:   5    -0.383655093845E+03   -0.35738E-06   -0.35737E-06  2896   0.189E-02
DAV:   6    -0.383655093998E+03   -0.15272E-06   -0.15210E-06  2824   0.142E-02
   1 F= -.38365509E+03 E0= -.38365509E+03  d E =-.184246E-26  mag=     6.0000

 total charge
# of ion       s       p       d       f       tot
    1        2.118   6.178   6.721   0.005  15.022
   38        2.130   6.197   6.669   0.006  15.003
   39        2.196   6.397   6.875   0.004  15.472
   40        2.211   6.445   6.885   0.003  15.544

 magnetization (x)
# of ion       s       p       d       f       tot
    1        0.009   0.007   2.540   0.000   2.557
   38        0.011   0.010   2.533  -0.000   2.554
   39       -0.000   0.000   0.025   0.000   0.026
   40       -0.000   0.000   0.003   0.000   0.003
```

With the density held, and LDAUU = -0.4 and LDAUJ = -0.4:

```
DAV:   5    -0.378304690154E+03   -0.57850E-06   -0.57884E-06  2968   0.196E-02
DAV:   6    -0.378304690336E+03   -0.18208E-06   -0.18170E-06  2848   0.152E-02
   1 F= -.37830469E+03 E0= -.37830469E+03  d E =-.191175E-25  mag=     6.0000

 total charge
# of ion       s       p       d       f       tot
    1        2.119   6.179   6.608   0.005  14.910
   38        2.130   6.197   6.670   0.006  15.003
   39        2.196   6.397   6.876   0.004  15.473
   40        2.211   6.445   6.886   0.003  15.546

 magnetization (x)
# of ion       s       p       d       f       tot
    1        0.009   0.007   2.603  -0.000   2.620
   38        0.011   0.010   2.533  -0.000   2.554
   39       -0.000   0.000   0.024   0.000   0.025
   40       -0.000   0.000   0.002   0.000   0.002
```

Self-consistent, with LDAUU = 0.4 and LDAUJ = 0.4:

```
DAV:   9    -0.383648067261E+03   -0.10771E-05   -0.61597E-07  2752   0.217E-02    0.748E-03
DAV:  10    -0.383648067981E+03   -0.71989E-06   -0.11412E-06  3104   0.222E-02
   1 F= -.38364807E+03 E0= -.38364807E+03  d E =-.142084E-26  mag=     6.0000

spin component  1
  0.9352  0.0048 -0.0071 -0.0013  0.0091
  0.0048  0.9236  0.0104 -0.0069  0.0026
 -0.0071  0.0104  0.9322 -0.0029  0.0000
 -0.0013 -0.0069 -0.0029  0.9289 -0.0003
  0.0091  0.0026  0.0000 -0.0003  0.9176
spin component  2
  0.2714 -0.0197  0.1201 -0.0156 -0.2762
 -0.0197  0.6462 -0.3062  0.1204 -0.1560
  0.1201 -0.3062  0.3930 -0.1023 -0.1660
 -0.0156  0.1204 -0.1023  0.0921 -0.0411
 -0.2762 -0.1560 -0.1660 -0.0411  0.6701
```

The traces are 4.6375 + 2.0728 = 6.7103.

Self-consistent, with LDAUU = -0.4 and LDAUJ = -0.4:

```
DAV:  10    -0.378298327149E+03    0.18800E-05   -0.19228E-06  3224   0.242E-02    0.445E-03
DAV:  11    -0.378298326643E+03    0.50618E-06   -0.21862E-06  3144   0.139E-02
   1 F= -.37829833E+03 E0= -.37829833E+03  d E =-.433968E-21  mag=     6.0000

spin component  1
  0.9340  0.0049 -0.0074 -0.0013  0.0094
  0.0049  0.9218  0.0106 -0.0075  0.0027
 -0.0074  0.0106  0.9311 -0.0029  0.0002
 -0.0013 -0.0075 -0.0029  0.9274 -0.0003
  0.0094  0.0027  0.0002 -0.0003  0.9159
spin component  2
  0.2600 -0.0175  0.1232 -0.0153 -0.2783
 -0.0175  0.6411 -0.3071  0.1273 -0.1568
  0.1232 -0.3071  0.3830 -0.1038 -0.1690
 -0.0153  0.1273 -0.1038  0.0870 -0.0408
 -0.2783 -0.1568 -0.1690 -0.0408  0.6632
```

The traces are 4.6302 + 2.0343 = 6.6645.

With the density held, and LDAUU = 0.2 and LDAUJ = 0.2:

```
DAV:   5    -0.382308930711E+03   -0.21048E-06   -0.21080E-06  2800   0.178E-02
DAV:   6    -0.382308930850E+03   -0.13916E-06   -0.13903E-06  2752   0.121E-02
   1 F= -.38230893E+03 E0= -.38230893E+03  d E =-.197865E-26  mag=     6.0000

 total charge
# of ion       s       p       d       f       tot
    1        2.118   6.179   6.690   0.005  14.992
   38        2.130   6.197   6.670   0.006  15.003
   39        2.196   6.397   6.875   0.004  15.472
   40        2.211   6.445   6.885   0.003  15.544

 magnetization (x)
# of ion       s       p       d       f       tot
    1        0.009   0.007   2.559   0.000   2.575
   38        0.011   0.010   2.533  -0.000   2.554
   39       -0.000   0.000   0.025   0.000   0.025
   40       -0.000   0.000   0.003   0.000   0.003
```

With the density held, and LDAUU = -0.2 and LDAUJ = -0.2:

```
DAV:   5    -0.379633975136E+03   -0.20647E-06   -0.20662E-06  2784   0.176E-02
DAV:   6    -0.379633975264E+03   -0.12870E-06   -0.12884E-06  2752   0.114E-02
   1 F= -.37963398E+03 E0= -.37963398E+03  d E =-.325120E-26  mag=     6.0000

 total charge
# of ion       s       p       d       f       tot
    1        2.119   6.179   6.634   0.005  14.936
   38        2.130   6.197   6.670   0.006  15.003
   39        2.196   6.397   6.876   0.004  15.473
   40        2.211   6.445   6.886   0.003  15.545

 magnetization (x)
# of ion       s       p       d       f       tot
    1        0.009   0.007   2.590   0.000   2.606
   38        0.011   0.010   2.533  -0.000   2.554
   39       -0.000   0.000   0.025   0.000   0.025
   40       -0.000   0.000   0.002   0.000   0.002
```

Self-consistent, with LDAUU = 0.2 and LDAUJ = 0.2:

```
DAV:   9    -0.382307206406E+03   -0.33776E-06   -0.40495E-07  2752   0.128E-02    0.329E-03
DAV:  10    -0.382307206442E+03   -0.36089E-07   -0.37876E-07  2784   0.116E-02
   1 F= -.38230721E+03 E0= -.38230721E+03  d E =-.217696E-26  mag=     6.0000

spin component  1
  0.9349  0.0048 -0.0072 -0.0013  0.0092
  0.0048  0.9232  0.0104 -0.0070  0.0026
 -0.0072  0.0104  0.9320 -0.0029  0.0001
 -0.0013 -0.0070 -0.0029  0.9285 -0.0003
  0.0092  0.0026  0.0001 -0.0003  0.9172
spin component  2
  0.2685 -0.0191  0.1209 -0.0155 -0.2768
 -0.0191  0.6450 -0.3065  0.1221 -0.1562
  0.1209 -0.3065  0.3904 -0.1027 -0.1668
 -0.0155  0.1221 -0.1027  0.0907 -0.0411
 -0.2768 -0.1562 -0.1668 -0.0411  0.6683
```

The traces are 4.6358 + 2.0629 = 6.6987.

Self-consistent, with LDAUU = -0.2 and LDAUJ = -0.2:

```
DAV:  10    -0.379632360297E+03    0.14009E-05   -0.53461E-07  2848   0.135E-02    0.245E-03
DAV:  11    -0.379632359732E+03    0.56555E-06   -0.57765E-07  2848   0.112E-02
   1 F= -.37963236E+03 E0= -.37963236E+03  d E =-.284470E-23  mag=     6.0000

spin component  1
  0.9343  0.0049 -0.0073 -0.0013  0.0094
  0.0049  0.9223  0.0106 -0.0073  0.0027
 -0.0073  0.0106  0.9314 -0.0029  0.0001
 -0.0013 -0.0073 -0.0029  0.9278 -0.0003
  0.0094  0.0027  0.0001 -0.0003  0.9163
spin component  2
  0.2628 -0.0180  0.1225 -0.0153 -0.2779
 -0.0180  0.6424 -0.3069  0.1256 -0.1566
  0.1225 -0.3069  0.3854 -0.1035 -0.1684
 -0.0153  0.1256 -0.1035  0.0882 -0.0409
 -0.2779 -0.1566 -0.1684 -0.0409  0.6649
```

The traces are 4.6321 + 2.0437 = 6.6758.

With the density held, and LDAUU = 0.4 and LDAUJ = -0.4:

```
DAV:   5    -0.382011768641E+03   -0.54543E-06   -0.54589E-06  2976   0.194E-02
DAV:   6    -0.382011768814E+03   -0.17237E-06   -0.17250E-06  2848   0.144E-02
   1 F= -.38201177E+03 E0= -.38201177E+03  d E =-.191298E-25  mag=     6.0000

 total charge
# of ion       s       p       d       f       tot
    1        2.119   6.179   6.633   0.005  14.935
   38        2.130   6.197   6.670   0.006  15.003
   39        2.196   6.397   6.876   0.004  15.473
   40        2.211   6.445   6.886   0.003  15.545

 magnetization (x)
# of ion       s       p       d       f       tot
    1        0.009   0.007   2.628  -0.000   2.645
   38        0.011   0.010   2.533  -0.000   2.554
   39       -0.000   0.000   0.024   0.000   0.024
   40       -0.000   0.000   0.002   0.000   0.002
```

With the density held, and LDAUU = -0.4 and LDAUJ = 0.4:

```
DAV:   5    -0.379948015358E+03   -0.39080E-06   -0.39032E-06  2888   0.192E-02
DAV:   6    -0.379948015519E+03   -0.16070E-06   -0.16130E-06  2824   0.150E-02
   1 F= -.37994802E+03 E0= -.37994802E+03  d E =-.184126E-26  mag=     6.0000

 total charge
# of ion       s       p       d       f       tot
    1        2.119   6.179   6.696   0.005  14.998
   38        2.130   6.197   6.669   0.006  15.003
   39        2.196   6.397   6.875   0.004  15.472
   40        2.211   6.445   6.885   0.003  15.544

 magnetization (x)
# of ion       s       p       d       f       tot
    1        0.009   0.007   2.515   0.000   2.532
   38        0.011   0.010   2.533  -0.000   2.554
   39       -0.000   0.000   0.025   0.000   0.026
   40       -0.000   0.000   0.004   0.000   0.004
```

Self-consistent, with LDAUU = 0.4 and LDAUJ = -0.4:

```
DAV:  10    -0.382011117935E+03    0.14078E-05   -0.21176E-06  3304   0.303E-02    0.656E-03
DAV:  11    -0.382011118500E+03   -0.56448E-06   -0.27513E-06  3296   0.182E-02
   1 F= -.38201112E+03 E0= -.38201112E+03  d E =-.508099E-22  mag=     6.0000

spin component  1
  0.9377  0.0045 -0.0068 -0.0012  0.0087
  0.0045  0.9265  0.0097 -0.0068  0.0024
 -0.0068  0.0097  0.9351 -0.0028  0.0000
 -0.0012 -0.0068 -0.0028  0.9313 -0.0002
  0.0087  0.0024  0.0000 -0.0002  0.9213
spin component  2
  0.2564 -0.0169  0.1239 -0.0150 -0.2787
 -0.0169  0.6387 -0.3070  0.1291 -0.1568
  0.1239 -0.3070  0.3796 -0.1039 -0.1697
 -0.0150  0.1291 -0.1039  0.0854 -0.0409
 -0.2787 -0.1568 -0.1697 -0.0409  0.6601
```

The traces are 4.6519 + 2.0202 = 6.6721.

Self-consistent, with LDAUU = -0.4 and LDAUJ = 0.4:

```
DAV:  10    -0.379947555554E+03   -0.27475E-05   -0.31285E-06  3512   0.337E-02    0.748E-03
DAV:  11    -0.379947556337E+03   -0.78247E-06   -0.52196E-06  3664   0.211E-02
   1 F= -.37994756E+03 E0= -.37994756E+03  d E =-.136236E-26  mag=     6.0000

spin component  1
  0.9311  0.0053 -0.0078 -0.0014  0.0099
  0.0053  0.9185  0.0115 -0.0076  0.0029
 -0.0078  0.0115  0.9279 -0.0030  0.0002
 -0.0014 -0.0076 -0.0030  0.9247 -0.0003
  0.0099  0.0029  0.0002 -0.0003  0.9116
spin component  2
  0.2757 -0.0208  0.1190 -0.0159 -0.2754
 -0.0208  0.6485 -0.3063  0.1175 -0.1559
  0.1190 -0.3063  0.3972 -0.1018 -0.1646
 -0.0159  0.1175 -0.1018  0.0942 -0.0407
 -0.2754 -0.1559 -0.1646 -0.0407  0.6738
```

The traces are 4.6138 + 2.0894 = 6.7032.

For shifts of ±0.4 eV, χ₀ = (6.721 − 6.608) / 0.8 = 0.14125 and χ = (6.7103 − 6.6645) / 0.8 = 0.05725 electrons per eV. So U = 1/χ − 1/χ₀ = 17.47 − 7.08 = 10.39 eV, which the rounding of the printed numbers leaves uncertain by 0.06.

The energy falls by Nα + χα²/2, so the last cycles' energies give the same quantities by another road: χ₀ = (2 × (-380.9686501) − (-383.6550940) − (-378.3046903)) / 0.4² = 0.14053, and χ = (2 × (-380.9686508) − (-383.6480680) − (-378.2983266)) / 0.4² = 0.05683. From these U = 10.48 eV.

For shifts of ±0.2 eV, χ₀ = (6.690 − 6.634) / 0.4 = 0.14000 and χ = (6.6987 − 6.6758) / 0.4 = 0.05725 electrons per eV. So U = 1/χ − 1/χ₀ = 17.47 − 7.14 = 10.32 eV, which the rounding of the printed numbers leaves uncertain by 0.11.

The energy falls by Nα + χα²/2, so the last cycles' energies give the same quantities by another road: χ₀ = (2 × (-380.9686501) − (-382.3089309) − (-379.6339753)) / 0.2² = 0.14015, and χ = (2 × (-380.9686508) − (-382.3072064) − (-379.6323597)) / 0.2² = 0.05662. From these U = 10.53 eV.

For Hund's J the two spins are counted apart. With the density held they are half the sum and half the difference of the charge and the moment.

| Run | Lowering of ↑ (eV) | Of ↓ (eV) | ↑ electrons | ↓ electrons |
| --- | --- | --- | --- | --- |
| bare | 0.4 | 0.4 | 4.6305 | 2.0905 |
| bare | -0.4 | -0.4 | 4.6055 | 2.0025 |
| bare | 0.4 | -0.4 | 4.6305 | 2.0025 |
| bare | -0.4 | 0.4 | 4.6055 | 2.0905 |
| screened | 0.4 | 0.4 | 4.6375 | 2.0728 |
| screened | -0.4 | -0.4 | 4.6302 | 2.0343 |
| screened | 0.4 | -0.4 | 4.6519 | 2.0202 |
| screened | -0.4 | 0.4 | 4.6138 | 2.0894 |

Half the sum of the two kinds of shift's slopes is the answer to ↑ alone, and half their difference that to ↓ alone. With a row for each spin that answers and a column for each that is shifted, χ₀ = [[0.0312, 0.0000], [0.0000, 0.1100]] and χ = [[0.0284, -0.0193], [-0.0192, 0.0673]]. Then f = χ⁻¹ − χ₀⁻¹ = [[11.69, 12.49], [12.45, 9.33]] eV, and J = (f↑↓ + f↓↑ − f↑↑ − f↓↓) / 4 = 0.98 eV. With no numerical error f↑↓ and f↓↑ would be equal. That formula weighs the two spins equally. Under opposite shifts they really change by a = 0.0476 and b = -0.0865 per eV, and with those weights J = −((f↑↑ − f↓↑)a + (f↑↓ − f↓↓)b) / (2(a − b)) = 1.16 eV. The latter is the one quoted, and moving the printed numbers at random by their rounding moves it by 0.055 eV.

#### Co (atom 28), in a cell of 40 atoms

The cell is the primitive one, which puts the shifted atom's nearest image 7.52 Å away, and the k-mesh is 3×2×1. The shifted atom is made a species of its own, so these outputs number the ions anew, with it as ion 1. Of the other Co, ion 38 lies 7.78 Å from it, ion 39 lies 7.52 Å from it, ion 40 lies 4.82 Å from it.

The main lines of the ground state's input and its cycles, both from its last start if it needed several, the shell's occupation matrix for each spin, and the charges and moments:

```
ENCUT = 500
LASPH = True
LMAXMIX = 6
EDIFF = 8e-07
ISMEAR = 0
SIGMA = 0.03
ISPIN = 2
METAGGA = R2SCAN
LDAU = True
LDAUTYPE = 3
LDAUL = 2 -1 -1 2
LDAUU = 0 0 0 0
LDAUJ = 0 0 0 0
ISTART = 0
ICHARG = 2
```

```
       N       E                     dE             d eps       ncg     rms          rms(c)
DAV:   1     0.635206144492E+04    0.63521E+04   -0.16850E+05  4356   0.212E+03
DAV:   2     0.956733147159E+03   -0.53953E+04   -0.51716E+04  5176   0.745E+02
DAV:   3    -0.210660824962E+03   -0.11674E+04   -0.10866E+04  6700   0.462E+02
DAV:   4    -0.455340336107E+03   -0.24468E+03   -0.23241E+03  7472   0.282E+02
DAV:   5    -0.491952934525E+03   -0.36613E+02   -0.35480E+02  7376   0.114E+02
DAV:   6    -0.498017813743E+03   -0.60649E+01   -0.58731E+01  7552   0.319E+01    0.539E+01
DAV:   7    -0.394752706708E+03    0.10327E+03   -0.19688E+02  6696   0.181E+02    0.594E+01
DAV:   8    -0.378772202433E+03    0.15981E+02   -0.66543E+01  6496   0.167E+02    0.256E+01
DAV:   9    -0.381415136306E+03   -0.26429E+01   -0.19110E+01  7328   0.538E+01    0.354E+01
DAV:  10    -0.379004968741E+03    0.24102E+01   -0.10500E+01  7024   0.324E+01    0.185E+01
DAV:  11    -0.379497501159E+03   -0.49253E+00   -0.16078E+00  7328   0.126E+01    0.124E+01
DAV:  12    -0.380033010569E+03   -0.53551E+00   -0.40063E-01  7400   0.705E+00    0.108E+01
DAV:  13    -0.380400236433E+03   -0.36723E+00   -0.27785E+00  7432   0.252E+01    0.521E+00
DAV:  14    -0.380691259967E+03   -0.29102E+00   -0.12502E+00  7232   0.119E+01    0.413E+00
DAV:  15    -0.380855332574E+03   -0.16407E+00   -0.29855E-01  7144   0.952E+00    0.338E+00
DAV:  16    -0.380869693891E+03   -0.14361E-01   -0.91665E-02  7544   0.248E+00    0.377E+00
DAV:  17    -0.380862403417E+03    0.72905E-02   -0.33112E-02  7456   0.140E+00    0.464E+00
DAV:  18    -0.380888208069E+03   -0.25805E-01   -0.80519E-02  7072   0.471E+00    0.365E+00
DAV:  19    -0.380909347912E+03   -0.21140E-01   -0.83770E-02  7536   0.307E+00    0.317E+00
DAV:  20    -0.380914968650E+03   -0.56207E-02   -0.19174E-02  7360   0.144E+00    0.318E+00
DAV:  21    -0.380934198436E+03   -0.19230E-01   -0.29688E-02  7472   0.280E+00    0.248E+00
DAV:  22    -0.380944579665E+03   -0.10381E-01   -0.59870E-02  7208   0.368E+00    0.125E+00
DAV:  23    -0.380957249399E+03   -0.12670E-01   -0.17136E-02  7280   0.168E+00    0.131E+00
DAV:  24    -0.380961721589E+03   -0.44722E-02   -0.16284E-02  7176   0.176E+00    0.846E-01
DAV:  25    -0.380963577028E+03   -0.18554E-02   -0.11483E-02  7488   0.154E+00    0.597E-01
DAV:  26    -0.380965459769E+03   -0.18827E-02   -0.41225E-03  7456   0.906E-01    0.448E-01
DAV:  27    -0.380966491269E+03   -0.10315E-02   -0.14724E-03  7440   0.426E-01    0.428E-01
DAV:  28    -0.380966474744E+03    0.16525E-04   -0.96376E-04  7480   0.576E-01    0.294E-01
DAV:  29    -0.380966599451E+03   -0.12471E-03   -0.91472E-04  7432   0.632E-01    0.282E-01
DAV:  30    -0.380966572930E+03    0.26521E-04   -0.63078E-04  7128   0.424E-01    0.195E-01
DAV:  31    -0.380966551235E+03    0.21696E-04   -0.47132E-04  6960   0.351E-01    0.133E-01
DAV:  32    -0.380966699394E+03   -0.14816E-03   -0.41883E-04  6504   0.503E-01    0.122E-01
DAV:  33    -0.380966828621E+03   -0.12923E-03   -0.34684E-04  7320   0.223E-01    0.105E-01
DAV:  34    -0.380966898875E+03   -0.70254E-04   -0.12192E-04  6472   0.195E-01    0.867E-02
DAV:  35    -0.380966979173E+03   -0.80298E-04   -0.38221E-04  6464   0.365E-01    0.822E-02
DAV:  36    -0.380967194326E+03   -0.21515E-03   -0.28454E-04  7352   0.242E-01    0.784E-02
DAV:  37    -0.380967161729E+03    0.32597E-04   -0.57322E-04  6216   0.465E-01    0.111E-01
DAV:  38    -0.380967550685E+03   -0.38896E-03   -0.37125E-04  7320   0.294E-01    0.842E-02
DAV:  39    -0.380967464992E+03    0.85694E-04   -0.62732E-04  6248   0.478E-01    0.989E-02
DAV:  40    -0.380966822689E+03    0.64230E-03   -0.16445E-03  7112   0.724E-01    0.110E-01
DAV:  41    -0.380968141029E+03   -0.13183E-02   -0.57934E-04  6704   0.334E-01    0.439E-02
DAV:  42    -0.380967959582E+03    0.18145E-03   -0.64790E-04  6896   0.481E-01    0.533E-02
DAV:  43    -0.380968595630E+03   -0.63605E-03   -0.26883E-04  6280   0.130E-01    0.514E-02
DAV:  44    -0.380968651674E+03   -0.56044E-04   -0.46160E-05  5904   0.106E-01    0.451E-02
DAV:  45    -0.380968539646E+03    0.11203E-03   -0.17305E-04  6576   0.244E-01    0.312E-02
DAV:  46    -0.380968636952E+03   -0.97307E-04   -0.63958E-05  5464   0.892E-02    0.258E-02
DAV:  47    -0.380968653241E+03   -0.16289E-04   -0.14375E-05  4400   0.430E-02    0.146E-02
DAV:  48    -0.380968644714E+03    0.85279E-05   -0.68649E-06  3632   0.398E-02    0.951E-03
DAV:  49    -0.380968631099E+03    0.13615E-04   -0.23494E-05  4480   0.101E-01    0.909E-03
DAV:  50    -0.380968647379E+03   -0.16280E-04   -0.13695E-05  4016   0.590E-02    0.724E-03
DAV:  51    -0.380968645897E+03    0.14817E-05   -0.65352E-06  3784   0.387E-02    0.538E-03
DAV:  52    -0.380968655730E+03   -0.98324E-05   -0.62190E-06  3760   0.307E-02    0.384E-03
DAV:  53    -0.380968648727E+03    0.70032E-05   -0.21113E-06  3096   0.274E-02    0.314E-03
DAV:  54    -0.380968646645E+03    0.20817E-05   -0.89990E-07  3024   0.218E-02    0.311E-03
DAV:  55    -0.380968648436E+03   -0.17911E-05   -0.24110E-06  3528   0.185E-02    0.204E-03
DAV:  56    -0.380968650427E+03   -0.19912E-05   -0.47173E-07  2992   0.177E-02    0.146E-03
DAV:  57    -0.380968651622E+03   -0.11943E-05   -0.34730E-07  2984   0.148E-02    0.139E-03
DAV:  58    -0.380968650055E+03    0.15668E-05   -0.30259E-07  2920   0.144E-02    0.110E-03
DAV:  59    -0.380968650703E+03   -0.64827E-06   -0.25509E-07  2880   0.136E-02
   1 F= -.38096865E+03 E0= -.38096865E+03  d E =-.152464E-27  mag=     6.0000
```

```
spin component  1
  0.7324 -0.0065 -0.0062  0.0033 -0.0178
 -0.0065  0.7349 -0.0732 -0.0081 -0.0390
 -0.0062 -0.0732  0.6383 -0.0396  0.0007
  0.0033 -0.0081 -0.0396  0.7411  0.0377
 -0.0178 -0.0390  0.0007  0.0377  0.6158
spin component  2
  0.7317 -0.0068 -0.0056  0.0034 -0.0180
 -0.0068  0.7351 -0.0723 -0.0078 -0.0388
 -0.0056 -0.0723  0.6365 -0.0407  0.0010
  0.0034 -0.0078 -0.0407  0.7403  0.0375
 -0.0180 -0.0388  0.0010  0.0375  0.6161
```

```
 total charge
# of ion       s       p       d       f       tot
    1        2.211   6.445   6.886   0.003  15.545
   38        2.130   6.197   6.670   0.006  15.003
   39        2.196   6.397   6.875   0.004  15.473
   40        2.119   6.179   6.662   0.005  14.964

 magnetization (x)
# of ion       s       p       d       f       tot
    1       -0.000   0.000   0.003   0.000   0.003
   38        0.011   0.010   2.533  -0.000   2.554
   39       -0.000   0.000   0.025   0.000   0.025
   40        0.009   0.007   2.575   0.000   2.592
```

The two traces add to 3.4625 + 3.4597 = 6.9222 d electrons. The table of charges is a slightly different projection, and has 6.886. A run with the density held has this input, and a self-consistent one ICHARG = 1 in place of 11:

```
ENCUT = 500
LASPH = True
LMAXMIX = 6
EDIFF = 8e-07
ISMEAR = 0
SIGMA = 0.03
ISPIN = 2
METAGGA = R2SCAN
LDAU = True
LDAUTYPE = 3
LDAUL = 2 -1 -1 2
LDAUU = 0.4 0.0 0.0 0.0
LDAUJ = 0.4 0.0 0.0 0.0
ISTART = 1
ICHARG = 11
```

With the density held, and LDAUU = 0 and LDAUJ = 0, which should give back the ground state:

```
DAV:   5    -0.380968649799E+03   -0.17906E-07   -0.18323E-07  2752   0.536E-03
DAV:   6    -0.380968649814E+03   -0.15250E-07   -0.15256E-07  2752   0.527E-03
   1 F= -.38096865E+03 E0= -.38096865E+03  d E =-.228379E-26  mag=     6.0000

 total charge
# of ion       s       p       d       f       tot
    1        2.211   6.445   6.886   0.003  15.545
   38        2.130   6.197   6.670   0.006  15.003
   39        2.196   6.397   6.875   0.004  15.473
   40        2.119   6.179   6.662   0.005  14.964

 magnetization (x)
# of ion       s       p       d       f       tot
    1       -0.000   0.000   0.003   0.000   0.003
   38        0.011   0.010   2.533  -0.000   2.554
   39       -0.000   0.000   0.025   0.000   0.025
   40        0.009   0.007   2.575   0.000   2.592
```

With the density held, and LDAUU = 0.4 and LDAUJ = 0.4:

```
DAV:   5    -0.383785381494E+03   -0.11508E-05   -0.11507E-05  3184   0.232E-02
DAV:   6    -0.383785381770E+03   -0.27523E-06   -0.27526E-06  2856   0.165E-02
   1 F= -.38378538E+03 E0= -.38378538E+03  d E =-.651437E-26  mag=     6.0000

 total charge
# of ion       s       p       d       f       tot
    1        2.211   6.445   7.121   0.003  15.780
   38        2.130   6.197   6.670   0.006  15.003
   39        2.196   6.397   6.875   0.004  15.472
   40        2.119   6.179   6.661   0.005  14.963

 magnetization (x)
# of ion       s       p       d       f       tot
    1       -0.000   0.000   0.002   0.000   0.002
   38        0.011   0.010   2.533  -0.000   2.554
   39       -0.000   0.000   0.025   0.000   0.025
   40        0.009   0.007   2.576   0.000   2.592
```

With the density held, and LDAUU = -0.4 and LDAUJ = -0.4:

```
DAV:   5    -0.378250672447E+03   -0.15405E-05   -0.15409E-05  3272   0.242E-02
DAV:   6    -0.378250672898E+03   -0.45103E-06   -0.45081E-06  2976   0.162E-02
   1 F= -.37825067E+03 E0= -.37825067E+03  d E =-.817534E-27  mag=     6.0000

 total charge
# of ion       s       p       d       f       tot
    1        2.211   6.445   6.627   0.003  15.287
   38        2.130   6.197   6.670   0.006  15.003
   39        2.196   6.397   6.876   0.004  15.473
   40        2.119   6.179   6.663   0.005  14.965

 magnetization (x)
# of ion       s       p       d       f       tot
    1       -0.000   0.000   0.003   0.000   0.004
   38        0.011   0.010   2.533  -0.000   2.554
   39       -0.000   0.000   0.025   0.000   0.025
   40        0.009   0.007   2.574   0.000   2.591
```

Self-consistent, with LDAUU = 0.4 and LDAUJ = 0.4:

```
DAV:   9    -0.383744479835E+03    0.12340E-05   -0.55844E-06  4176   0.167E-02    0.416E-03
DAV:  10    -0.383744479208E+03    0.62650E-06   -0.12214E-06  3208   0.104E-02
   1 F= -.38374448E+03 E0= -.38374448E+03  d E =-.824859E-26  mag=     6.0000

spin component  1
  0.7356 -0.0064 -0.0061  0.0032 -0.0175
 -0.0064  0.7378 -0.0721 -0.0080 -0.0384
 -0.0061 -0.0721  0.6425 -0.0389  0.0006
  0.0032 -0.0080 -0.0389  0.7439  0.0372
 -0.0175 -0.0384  0.0006  0.0372  0.6201
spin component  2
  0.7349 -0.0066 -0.0055  0.0033 -0.0177
 -0.0066  0.7380 -0.0712 -0.0077 -0.0381
 -0.0055 -0.0712  0.6408 -0.0400  0.0009
  0.0033 -0.0077 -0.0400  0.7432  0.0370
 -0.0177 -0.0381  0.0009  0.0370  0.6204
```

The traces are 3.4799 + 3.4773 = 6.9572.

Self-consistent, with LDAUU = -0.4 and LDAUJ = -0.4:

```
DAV:  10    -0.378206804042E+03   -0.11343E-05   -0.98293E-07  2960   0.140E-02    0.547E-03
DAV:  11    -0.378206804542E+03   -0.49932E-06   -0.62583E-07  2912   0.124E-02
   1 F= -.37820680E+03 E0= -.37820680E+03  d E =-.179931E-25  mag=     6.0000

spin component  1
  0.7293 -0.0067 -0.0063  0.0034 -0.0181
 -0.0067  0.7321 -0.0743 -0.0083 -0.0397
 -0.0063 -0.0743  0.6341 -0.0402  0.0007
  0.0034 -0.0083 -0.0402  0.7382  0.0382
 -0.0181 -0.0397  0.0007  0.0382  0.6115
spin component  2
  0.7285 -0.0070 -0.0057  0.0035 -0.0183
 -0.0070  0.7323 -0.0734 -0.0079 -0.0394
 -0.0057 -0.0734  0.6323 -0.0414  0.0010
  0.0035 -0.0079 -0.0414  0.7374  0.0380
 -0.0183 -0.0394  0.0010  0.0380  0.6118
```

The traces are 3.4452 + 3.4423 = 6.8875.

With the density held, and LDAUU = 0.2 and LDAUJ = 0.2:

```
DAV:   5    -0.382365255323E+03   -0.38410E-06   -0.38406E-06  2888   0.165E-02
DAV:   6    -0.382365255452E+03   -0.12933E-06   -0.12904E-06  2752   0.137E-02
   1 F= -.38236526E+03 E0= -.38236526E+03  d E =-.382235E-26  mag=     6.0000

 total charge
# of ion       s       p       d       f       tot
    1        2.211   6.445   7.006   0.003  15.665
   38        2.130   6.197   6.670   0.006  15.003
   39        2.196   6.397   6.875   0.004  15.472
   40        2.119   6.179   6.661   0.005  14.963

 magnetization (x)
# of ion       s       p       d       f       tot
    1       -0.000   0.000   0.002   0.000   0.002
   38        0.011   0.010   2.533  -0.000   2.554
   39       -0.000   0.000   0.025   0.000   0.025
   40        0.009   0.007   2.575   0.000   2.592
```

With the density held, and LDAUU = -0.2 and LDAUJ = -0.2:

```
DAV:   5    -0.379596726510E+03   -0.30550E-06   -0.30508E-06  2880   0.158E-02
DAV:   6    -0.379596726644E+03   -0.13302E-06   -0.13305E-06  2760   0.151E-02
   1 F= -.37959673E+03 E0= -.37959673E+03  d E =-.132515E-26  mag=     6.0000

 total charge
# of ion       s       p       d       f       tot
    1        2.211   6.445   6.759   0.003  15.419
   38        2.130   6.197   6.670   0.006  15.003
   39        2.196   6.397   6.876   0.004  15.473
   40        2.119   6.179   6.662   0.005  14.964

 magnetization (x)
# of ion       s       p       d       f       tot
    1       -0.000   0.000   0.003   0.000   0.003
   38        0.011   0.010   2.533  -0.000   2.554
   39       -0.000   0.000   0.025   0.000   0.025
   40        0.009   0.007   2.575   0.000   2.591
```

Self-consistent, with LDAUU = 0.2 and LDAUJ = 0.2:

```
DAV:   9    -0.382354814139E+03    0.16189E-05   -0.22878E-06  3456   0.162E-02    0.191E-03
DAV:  10    -0.382354813472E+03    0.66702E-06   -0.71402E-07  2800   0.117E-02
   1 F= -.38235481E+03 E0= -.38235481E+03  d E =-.864680E-26  mag=     6.0000

spin component  1
  0.7340 -0.0065 -0.0061  0.0033 -0.0177
 -0.0065  0.7364 -0.0727 -0.0081 -0.0387
 -0.0061 -0.0727  0.6404 -0.0392  0.0006
  0.0033 -0.0081 -0.0392  0.7425  0.0374
 -0.0177 -0.0387  0.0006  0.0374  0.6180
spin component  2
  0.7333 -0.0067 -0.0055  0.0034 -0.0179
 -0.0067  0.7366 -0.0718 -0.0078 -0.0384
 -0.0055 -0.0718  0.6387 -0.0403  0.0010
  0.0034 -0.0078 -0.0403  0.7418  0.0373
 -0.0179 -0.0384  0.0010  0.0373  0.6183
```

The traces are 3.4713 + 3.4687 = 6.9400.

Self-consistent, with LDAUU = -0.2 and LDAUJ = -0.2:

```
DAV:   9    -0.379585974501E+03   -0.45501E-06   -0.33682E-06  3736   0.161E-02    0.240E-03
DAV:  10    -0.379585974414E+03    0.87428E-07   -0.52365E-07  2776   0.101E-02
   1 F= -.37958597E+03 E0= -.37958597E+03  d E =-.115087E-25  mag=     6.0000

spin component  1
  0.7309 -0.0066 -0.0063  0.0034 -0.0179
 -0.0066  0.7335 -0.0738 -0.0082 -0.0393
 -0.0063 -0.0738  0.6362 -0.0399  0.0007
  0.0034 -0.0082 -0.0399  0.7396  0.0379
 -0.0179 -0.0393  0.0007  0.0379  0.6137
spin component  2
  0.7301 -0.0069 -0.0056  0.0035 -0.0181
 -0.0069  0.7337 -0.0729 -0.0079 -0.0391
 -0.0056 -0.0729  0.6344 -0.0411  0.0010
  0.0035 -0.0079 -0.0411  0.7388  0.0378
 -0.0181 -0.0391  0.0010  0.0378  0.6140
```

The traces are 3.4539 + 3.4510 = 6.9049.

With the density held, and LDAUU = 0.4 and LDAUJ = -0.4:

```
DAV:   5    -0.381019112136E+03   -0.12839E-05   -0.12840E-05  3280   0.241E-02
DAV:   6    -0.381019112464E+03   -0.32826E-06   -0.32795E-06  2912   0.166E-02
   1 F= -.38101911E+03 E0= -.38101911E+03  d E =-.817534E-27  mag=     6.0000

 total charge
# of ion       s       p       d       f       tot
    1        2.211   6.445   6.873   0.003  15.533
   38        2.130   6.197   6.670   0.006  15.003
   39        2.196   6.397   6.875   0.004  15.473
   40        2.119   6.179   6.662   0.005  14.964

 magnetization (x)
# of ion       s       p       d       f       tot
    1       -0.000  -0.000   0.249  -0.000   0.249
   38        0.011   0.010   2.533  -0.000   2.554
   39       -0.000   0.000   0.024   0.000   0.024
   40        0.009   0.007   2.574  -0.000   2.591
```

With the density held, and LDAUU = -0.4 and LDAUJ = 0.4:

```
DAV:   5    -0.381016941805E+03   -0.14076E-05   -0.14076E-05  3176   0.232E-02
DAV:   6    -0.381016942204E+03   -0.39808E-06   -0.39812E-06  2920   0.161E-02
   1 F= -.38101694E+03 E0= -.38101694E+03  d E =-.651437E-26  mag=     6.0000

 total charge
# of ion       s       p       d       f       tot
    1        2.211   6.445   6.875   0.003  15.534
   38        2.130   6.197   6.670   0.006  15.003
   39        2.196   6.397   6.875   0.004  15.473
   40        2.119   6.179   6.661   0.005  14.963

 magnetization (x)
# of ion       s       p       d       f       tot
    1        0.000   0.000  -0.244   0.000  -0.244
   38        0.011   0.010   2.533  -0.000   2.554
   39       -0.000   0.000   0.025   0.000   0.026
   40        0.009   0.007   2.576   0.000   2.592
```

Self-consistent, with LDAUU = 0.4 and LDAUJ = -0.4:

```
DAV:  11    -0.381090060529E+03    0.35579E-05   -0.55583E-06  4280   0.168E-02    0.731E-03
DAV:  12    -0.381090059778E+03    0.75128E-06   -0.32784E-06  4024   0.156E-02
   1 F= -.38109006E+03 E0= -.38109006E+03  d E =-.500921E-24  mag=     6.0000

spin component  1
  0.7847 -0.0029 -0.0039  0.0018 -0.0119
 -0.0029  0.7822 -0.0538 -0.0059 -0.0266
 -0.0039 -0.0538  0.7072 -0.0274  0.0004
  0.0018 -0.0059 -0.0274  0.7885  0.0295
 -0.0119 -0.0266  0.0004  0.0295  0.6877
spin component  2
  0.6735 -0.0115 -0.0076  0.0054 -0.0244
 -0.0115  0.6856 -0.0907 -0.0096 -0.0515
 -0.0076 -0.0907  0.5675 -0.0538  0.0015
  0.0054 -0.0096 -0.0538  0.6888  0.0451
 -0.0244 -0.0515  0.0015  0.0451  0.5458
```

The traces are 3.7503 + 3.1612 = 6.9115.

Self-consistent, with LDAUU = -0.4 and LDAUJ = 0.4:

```
DAV:  12    -0.381087958665E+03   -0.96366E-06   -0.37511E-06  4344   0.126E-02    0.529E-03
DAV:  13    -0.381087958667E+03   -0.21173E-08   -0.16448E-06  3360   0.101E-02
   1 F= -.38108796E+03 E0= -.38108796E+03  d E =-.578691E-26  mag=     6.0000

spin component  1
  0.6743 -0.0110 -0.0086  0.0052 -0.0242
 -0.0110  0.6852 -0.0922 -0.0102 -0.0519
 -0.0086 -0.0922  0.5696 -0.0522  0.0013
  0.0052 -0.0102 -0.0522  0.6896  0.0453
 -0.0242 -0.0519  0.0013  0.0453  0.5451
spin component  2
  0.7841 -0.0030 -0.0035  0.0018 -0.0120
 -0.0030  0.7823 -0.0533 -0.0057 -0.0264
 -0.0035 -0.0533  0.7058 -0.0281  0.0007
  0.0018 -0.0057 -0.0281  0.7880  0.0293
 -0.0120 -0.0264  0.0007  0.0293  0.6878
```

The traces are 3.1638 + 3.7480 = 6.9118.

For shifts of ±0.4 eV, χ₀ = (7.121 − 6.627) / 0.8 = 0.61750 and χ = (6.9572 − 6.8875) / 0.8 = 0.08713 electrons per eV. So U = 1/χ − 1/χ₀ = 11.48 − 1.62 = 9.86 eV, which the rounding of the printed numbers leaves uncertain by 0.02.

The energy falls by Nα + χα²/2, so the last cycles' energies give the same quantities by another road: χ₀ = (2 × (-380.9686498) − (-383.7853818) − (-378.2506729)) / 0.4² = 0.61722, and χ = (2 × (-380.9686507) − (-383.7444792) − (-378.2068045)) / 0.4² = 0.08739. From these U = 9.82 eV.

For shifts of ±0.2 eV, χ₀ = (7.006 − 6.759) / 0.4 = 0.61750 and χ = (6.9400 − 6.9049) / 0.4 = 0.08775 electrons per eV. So U = 1/χ − 1/χ₀ = 11.40 − 1.62 = 9.78 eV, which the rounding of the printed numbers leaves uncertain by 0.04.

The energy falls by Nα + χα²/2, so the last cycles' energies give the same quantities by another road: χ₀ = (2 × (-380.9686498) − (-382.3652555) − (-379.5967266)) / 0.2² = 0.61706, and χ = (2 × (-380.9686507) − (-382.3548135) − (-379.5859744)) / 0.2² = 0.08716. From these U = 9.85 eV.

For Hund's J the two spins are counted apart. With the density held they are half the sum and half the difference of the charge and the moment.

| Run | Lowering of ↑ (eV) | Of ↓ (eV) | ↑ electrons | ↓ electrons |
| --- | --- | --- | --- | --- |
| bare | 0.4 | 0.4 | 3.5615 | 3.5595 |
| bare | -0.4 | -0.4 | 3.3150 | 3.3120 |
| bare | 0.4 | -0.4 | 3.5610 | 3.3120 |
| bare | -0.4 | 0.4 | 3.3155 | 3.5595 |
| screened | 0.4 | 0.4 | 3.4799 | 3.4773 |
| screened | -0.4 | -0.4 | 3.4452 | 3.4423 |
| screened | 0.4 | -0.4 | 3.7503 | 3.1612 |
| screened | -0.4 | 0.4 | 3.1638 | 3.7480 |

Half the sum of the two kinds of shift's slopes is the answer to ↑ alone, and half their difference that to ↓ alone. With a row for each spin that answers and a column for each that is shifted, χ₀ = [[0.3075, 0.0006], [0.0000, 0.3094]] and χ = [[0.3883, -0.3449], [-0.3449, 0.3886]]. Then f = χ⁻¹ − χ₀⁻¹ = [[8.91, 10.80], [10.80, 8.92]] eV, and J = (f↑↓ + f↓↑ − f↑↑ − f↓↓) / 4 = 0.94 eV. With no numerical error f↑↓ and f↓↑ would be equal. That formula weighs the two spins equally. Under opposite shifts they really change by a = 0.7331 and b = -0.7335 per eV, and with those weights J = −((f↑↑ − f↓↑)a + (f↑↓ − f↓↓)b) / (2(a − b)) = 0.94 eV. The latter is the one quoted, and moving the printed numbers at random by their rounding moves it by 0.001 eV.

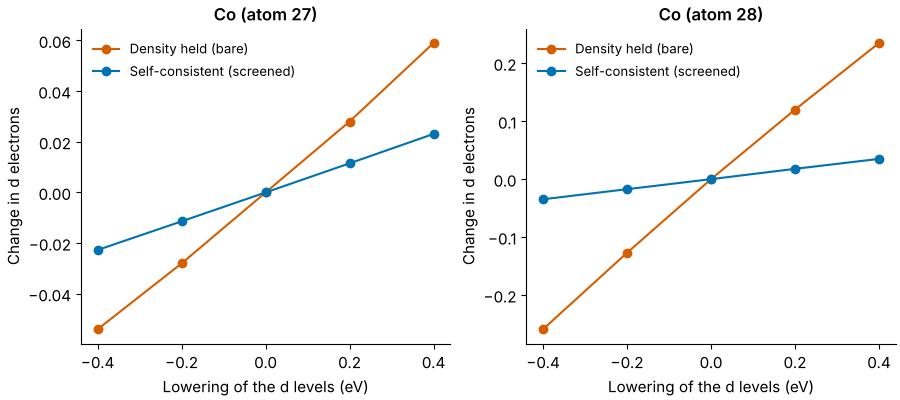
The electrons that one atom's shell gains as its levels are lowered, in the cell of 40 atoms. U is the inverse slope of the screened line less that of the bare one.

#### Results of the linear response

Co (atom 27) has U = 10.39 eV in the cell of 40 atoms, from the counts. Its errors are 0.06 eV from the printed digits, 0.09 eV from the difference between counts and energies, 0.05 eV from halving the shift (by the energies), or 0.12 eV in quadrature. Its J is 1.16 ± 0.18 eV, with 0.06 from the printed digits, 0.17 from the weighting of the spins.

Co (atom 28) has U = 9.86 eV in the cell of 40 atoms, from the counts. Its errors are 0.02 eV from the printed digits, 0.04 eV from the difference between counts and energies, 0.03 eV from halving the shift (by the energies), or 0.05 eV in quadrature. Its J is 0.94 ± 0.01 eV, with 0.00 from the printed digits, 0.00 from the weighting of the spins.

### The U that is adopted

All of this crystal's polymorphs share one U for each element, so that their results can be compared. It was fixed on polymorph F2, and is rounded to 0.1 eV. Co takes the U that matches HSE06's moment, since a d shell's sharing of electrons with its neighbours sets bond lengths and magnetic couplings.

| Element | U (eV) | Fixed by |
| --- | --- | --- |
| Co | 2.4 | HSE06's moment |

### Wall times of this state's scan and responses

```
VASP, r²SCAN+U at U = 4 eV, begun from free atoms: 40 atoms, 2×2×1 k-mesh, 1110 s with any restarts, on 16 CPU cores (AMD EPYC)
VASP, r²SCAN+U at U = 2 eV, begun from another U's orbitals: 40 atoms, 2×2×1 k-mesh, 200 s with any restarts, on 16 CPU cores (AMD EPYC)
VASP, r²SCAN+U at U = 0 eV, begun from another U's orbitals: 40 atoms, 2×2×1 k-mesh, 172 s with any restarts, on 16 CPU cores (AMD EPYC)
VASP, r²SCAN+U at U = 6 eV, begun from another U's orbitals: 40 atoms, 2×2×1 k-mesh, 359 s with any restarts, on 16 CPU cores (AMD EPYC)
VASP, r²SCAN+U at U = 8 eV, begun from another U's orbitals: 40 atoms, 2×2×1 k-mesh, 358 s with any restarts, on 16 CPU cores (AMD EPYC)
VASP, r²SCAN's ground state, from free atoms: 40 atoms, 3×2×1 k-mesh, 1227 s with any restarts, on 16 CPU cores (AMD EPYC)
VASP, r²SCAN, with the density held, after a shift of 0 eV on atom 27: 40 atoms, 3×2×1 k-mesh, 76 s with any restarts, on 16 CPU cores (AMD EPYC)
VASP, r²SCAN, with the density held, after a shift of 0.4 eV on atom 27: 40 atoms, 3×2×1 k-mesh, 92 s with any restarts, on 16 CPU cores (AMD EPYC)
VASP, r²SCAN, with the density held, after a shift of -0.4 eV on atom 27: 40 atoms, 3×2×1 k-mesh, 115 s with any restarts, on 16 CPU cores (AMD EPYC)
VASP, r²SCAN, self-consistent, after a shift of 0.4 eV on atom 27: 40 atoms, 3×2×1 k-mesh, 214 s with any restarts, on 16 CPU cores (AMD EPYC)
VASP, r²SCAN, self-consistent, after a shift of -0.4 eV on atom 27: 40 atoms, 3×2×1 k-mesh, 243 s with any restarts, on 16 CPU cores (AMD EPYC)
VASP, r²SCAN, with the density held, after a shift of 0.2 eV on atom 27: 40 atoms, 3×2×1 k-mesh, 117 s with any restarts, on 16 CPU cores (AMD EPYC)
VASP, r²SCAN, with the density held, after a shift of -0.2 eV on atom 27: 40 atoms, 3×2×1 k-mesh, 110 s with any restarts, on 16 CPU cores (AMD EPYC)
VASP, r²SCAN, self-consistent, after a shift of 0.2 eV on atom 27: 40 atoms, 3×2×1 k-mesh, 203 s with any restarts, on 16 CPU cores (AMD EPYC)
VASP, r²SCAN, self-consistent, after a shift of -0.2 eV on atom 27: 40 atoms, 3×2×1 k-mesh, 228 s with any restarts, on 16 CPU cores (AMD EPYC)
VASP, r²SCAN, with the density held, after opposite shifts of 0.4 eV on atom 27: 40 atoms, 3×2×1 k-mesh, 125 s with any restarts, on 16 CPU cores (AMD EPYC)
VASP, r²SCAN, with the density held, after opposite shifts of -0.4 eV on atom 27: 40 atoms, 3×2×1 k-mesh, 132 s with any restarts, on 16 CPU cores (AMD EPYC)
VASP, r²SCAN, self-consistent, after opposite shifts of 0.4 eV on atom 27: 40 atoms, 3×2×1 k-mesh, 255 s with any restarts, on 16 CPU cores (AMD EPYC)
VASP, r²SCAN, self-consistent, after opposite shifts of -0.4 eV on atom 27: 40 atoms, 3×2×1 k-mesh, 232 s with any restarts, on 16 CPU cores (AMD EPYC)
VASP, r²SCAN's ground state, from free atoms: 40 atoms, 3×2×1 k-mesh, 1329 s with any restarts, on 16 CPU cores (AMD EPYC)
VASP, r²SCAN, with the density held, after a shift of 0 eV on atom 28: 40 atoms, 3×2×1 k-mesh, 73 s with any restarts, on 16 CPU cores (AMD EPYC)
VASP, r²SCAN, with the density held, after a shift of 0.4 eV on atom 28: 40 atoms, 3×2×1 k-mesh, 96 s with any restarts, on 16 CPU cores (AMD EPYC)
VASP, r²SCAN, with the density held, after a shift of -0.4 eV on atom 28: 40 atoms, 3×2×1 k-mesh, 105 s with any restarts, on 16 CPU cores (AMD EPYC)
VASP, r²SCAN, self-consistent, after a shift of 0.4 eV on atom 28: 40 atoms, 3×2×1 k-mesh, 227 s with any restarts, on 16 CPU cores (AMD EPYC)
VASP, r²SCAN, self-consistent, after a shift of -0.4 eV on atom 28: 40 atoms, 3×2×1 k-mesh, 268 s with any restarts, on 16 CPU cores (AMD EPYC)
VASP, r²SCAN, with the density held, after a shift of 0.2 eV on atom 28: 40 atoms, 3×2×1 k-mesh, 118 s with any restarts, on 16 CPU cores (AMD EPYC)
VASP, r²SCAN, with the density held, after a shift of -0.2 eV on atom 28: 40 atoms, 3×2×1 k-mesh, 115 s with any restarts, on 16 CPU cores (AMD EPYC)
VASP, r²SCAN, self-consistent, after a shift of 0.2 eV on atom 28: 40 atoms, 3×2×1 k-mesh, 192 s with any restarts, on 16 CPU cores (AMD EPYC)
VASP, r²SCAN, self-consistent, after a shift of -0.2 eV on atom 28: 40 atoms, 3×2×1 k-mesh, 191 s with any restarts, on 16 CPU cores (AMD EPYC)
VASP, r²SCAN, with the density held, after opposite shifts of 0.4 eV on atom 28: 40 atoms, 3×2×1 k-mesh, 125 s with any restarts, on 16 CPU cores (AMD EPYC)
VASP, r²SCAN, with the density held, after opposite shifts of -0.4 eV on atom 28: 40 atoms, 3×2×1 k-mesh, 142 s with any restarts, on 16 CPU cores (AMD EPYC)
VASP, r²SCAN, self-consistent, after opposite shifts of 0.4 eV on atom 28: 40 atoms, 3×2×1 k-mesh, 342 s with any restarts, on 16 CPU cores (AMD EPYC)
VASP, r²SCAN, self-consistent, after opposite shifts of -0.4 eV on atom 28: 40 atoms, 3×2×1 k-mesh, 381 s with any restarts, on 16 CPU cores (AMD EPYC)
VASP, HSE06, begun from r²SCAN+U's orbitals: 40 atoms, 2×2×1 k-mesh, 2307 s with any restarts, on 32 CPU cores (AMD EPYC)
```

### Limits

The open shells' moments start parallel. That need not be the lowest spin order, so gaps in another order or on another k-mesh will differ. There is no spin–orbit coupling, and the atoms are held where r²SCAN+rVV10 put them. The runs leave out rVV10. A U belongs to the projectors on which it acts, here those of VASP's Co_sv_GW, and doesn't carry over to another code or another PAW file. Only the atoms named were shifted. Any other kind of site may answer differently, which the errors leave out. A matched U is a fit to HSE06, and the linear response's is a curvature of r²SCAN's energy, so the two need not agree, and neither's error covers their difference. The response is from one cell only, whose size is untested, for Co (atom 27), Co (atom 28). The electrons didn't settle at U = 10 eV.

The ± 0.63 eV on Co's match is far too wide. It counts two Co with under 0.01 μB in HSE06, whose own match rests on the last printed digit. The two that carry the moment give 2.41 and 2.38 eV.

## Charges and bonding of Ga3CoCl6 in polymorph F2

Values are for ordering F2-1 (P1) alone. It stands for 100% of this polymorph's weight at 300 K, which includes any orderings that have no DFT of their own.

Bader's analysis divides space at the surfaces across which the electron density has no gradient, so that each nucleus has a basin. The basins were found in the density of all electrons, rebuilt from the projector-augmented waves, with the weights of Yu and Trinkle in critic2. The smooth valence density was then added up in them, since a grid can't resolve the cusps at the nuclei.

The cell has 40 atoms, and these vectors in Å, which fix the axes x, y and z and all fractional coordinates: a₁ = (7.5208, 0.0000, 0.0000); a₂ = (-3.1934, 8.7681, 0.0000); a₃ = (-0.6504, -3.8787, 14.6477). The density is that of r²SCAN+rVV10 in VASP at 600 eV, on a 3×2×1 mesh of k-points, and is tabulated on a grid of 128×160×256 points. A Hubbard U − J of 2.4 eV on the d shell of Co is added, as calculated in VASP for this composition, chosen within the range tried to match HSE06's moment, and the structure is kept as it was relaxed, without a U and with the relaxation's own spins. The spins are parallel, as in the relaxation, which need not be the lowest order.

```
       N       E                     dE             d eps       ncg     rms          rms(c)
DAV:   1     0.530826873079E+04    0.53083E+04   -0.20425E+05  6510   0.248E+03
DAV:   2     0.602996725839E+03   -0.47053E+04   -0.44769E+04  6060   0.837E+02
DAV:   3    -0.346731364080E+03   -0.94973E+03   -0.90482E+03  6840   0.410E+02
DAV:   4    -0.463928664928E+03   -0.11720E+03   -0.11522E+03  7680   0.165E+02
DAV:   5    -0.471223755230E+03   -0.72951E+01   -0.71797E+01  6300   0.331E+01
DAV:   6    -0.472296834641E+03   -0.10731E+01   -0.10635E+01  7680   0.158E+01    0.509E+01
DAV:   7    -0.365608733690E+03    0.10669E+03   -0.25174E+02  6495   0.183E+02    0.475E+01
DAV:   8    -0.358145094134E+03    0.74636E+01   -0.37405E+01  6795   0.145E+02    0.234E+01
DAV:   9    -0.357968716325E+03    0.17638E+00   -0.97830E+00  7455   0.386E+01    0.206E+01
DAV:  10    -0.358731899434E+03   -0.76318E+00   -0.10695E+01  7290   0.234E+01    0.193E+01
DAV:  11    -0.359042301491E+03   -0.31040E+00   -0.51148E+00  7125   0.349E+01    0.101E+01
DAV:  12    -0.359902895818E+03   -0.86059E+00   -0.25473E+00  7575   0.241E+01    0.714E+00
DAV:  13    -0.360703628169E+03   -0.80073E+00   -0.86241E-01  7170   0.146E+01    0.544E+00
DAV:  14    -0.360991971744E+03   -0.28834E+00   -0.29971E-01  7500   0.867E+00    0.461E+00
DAV:  15    -0.361036457984E+03   -0.44486E-01   -0.93309E-02  7320   0.595E+00    0.437E+00
DAV:  16    -0.361023636397E+03    0.12822E-01   -0.53257E-02  7575   0.553E+00    0.379E+00
DAV:  17    -0.361136053572E+03   -0.11242E+00   -0.10971E-01  7380   0.878E+00    0.189E+00
DAV:  18    -0.361174867872E+03   -0.38814E-01   -0.67333E-02  7500   0.426E+00    0.171E+00
DAV:  19    -0.361187734333E+03   -0.12866E-01   -0.13997E-02  6900   0.150E+00    0.164E+00
DAV:  20    -0.361191776968E+03   -0.40426E-02   -0.47320E-03  7290   0.888E-01    0.160E+00
DAV:  21    -0.361199991510E+03   -0.82145E-02   -0.90948E-03  7215   0.204E+00    0.110E+00
DAV:  22    -0.361214121986E+03   -0.14130E-01   -0.31492E-02  7080   0.354E+00    0.831E-01
DAV:  23    -0.361221975091E+03   -0.78531E-02   -0.12444E-02  7365   0.159E+00    0.763E-01
DAV:  24    -0.361224106238E+03   -0.21311E-02   -0.13251E-03  6870   0.433E-01    0.711E-01
DAV:  25    -0.361229011586E+03   -0.49053E-02   -0.36297E-03  6345   0.105E+00    0.649E-01
DAV:  26    -0.361241064358E+03   -0.12053E-01   -0.10331E-01  6840   0.601E+00    0.435E-01
DAV:  27    -0.361244858184E+03   -0.37938E-02   -0.10644E-02  6810   0.605E-01    0.274E-01
DAV:  28    -0.361247878918E+03   -0.30207E-02   -0.31501E-03  7050   0.816E-01    0.475E-01
DAV:  29    -0.361250431842E+03   -0.25529E-02   -0.11390E-02  6255   0.177E+00    0.638E-01
DAV:  30    -0.361251083297E+03   -0.65145E-03   -0.25821E-03  7065   0.551E-01    0.570E-01
DAV:  31    -0.361251123741E+03   -0.40443E-04   -0.17619E-04  5745   0.652E-02    0.583E-01
DAV:  32    -0.361251217132E+03   -0.93391E-04   -0.10464E-05  3060   0.603E-02    0.616E-01
DAV:  33    -0.361251196880E+03    0.20251E-04   -0.87460E-06  3120   0.461E-02    0.634E-01
DAV:  34    -0.361251470412E+03   -0.27353E-03   -0.35786E-04  4425   0.276E-01    0.561E-01
DAV:  35    -0.361252166971E+03   -0.69656E-03   -0.86512E-03  6540   0.120E+00    0.154E-01
DAV:  36    -0.361252514648E+03   -0.34768E-03   -0.91518E-04  6525   0.238E-01    0.138E-01
DAV:  37    -0.361252856225E+03   -0.34158E-03   -0.17889E-03  5025   0.518E-01    0.160E-01
DAV:  38    -0.361253476641E+03   -0.62042E-03   -0.24237E-03  5835   0.566E-01    0.113E-01
DAV:  39    -0.361253890714E+03   -0.41407E-03   -0.10203E-03  5685   0.318E-01    0.971E-02
DAV:  40    -0.361254545495E+03   -0.65478E-03   -0.15887E-03  5310   0.496E-01    0.115E-01
DAV:  41    -0.361254991743E+03   -0.44625E-03   -0.31748E-03  5715   0.639E-01    0.136E-01
DAV:  42    -0.361255396036E+03   -0.40429E-03   -0.14462E-03  5340   0.388E-01    0.134E-01
DAV:  43    -0.361255430015E+03   -0.33980E-04   -0.99937E-05  4305   0.155E-01    0.128E-01
DAV:  44    -0.361255659006E+03   -0.22899E-03   -0.14702E-03  4830   0.408E-01    0.111E-01
DAV:  45    -0.361255979251E+03   -0.32025E-03   -0.20891E-03  5325   0.416E-01    0.105E-01
DAV:  46    -0.361256031457E+03   -0.52205E-04   -0.86325E-05  4815   0.445E-02    0.105E-01
DAV:  47    -0.361255999303E+03    0.32153E-04   -0.16749E-05  2805   0.451E-02    0.107E-01
DAV:  48    -0.361256135107E+03   -0.13580E-03   -0.44342E-04  3810   0.225E-01    0.849E-02
DAV:  49    -0.361256251539E+03   -0.11643E-03   -0.39765E-04  3840   0.192E-01    0.890E-02
DAV:  50    -0.361256254782E+03   -0.32429E-05   -0.12728E-03  5730   0.433E-01    0.121E-01
DAV:  51    -0.361256055309E+03    0.19947E-03   -0.87211E-04  4860   0.265E-01    0.110E-01
DAV:  52    -0.361256342885E+03   -0.28758E-03   -0.15951E-03  5370   0.615E-01    0.986E-02
DAV:  53    -0.361256560091E+03   -0.21721E-03   -0.94763E-04  5205   0.338E-01    0.102E-01
DAV:  54    -0.361256700961E+03   -0.14087E-03   -0.24217E-03  5370   0.491E-01    0.150E-01
DAV:  55    -0.361256866993E+03   -0.16603E-03   -0.21489E-04  4830   0.104E-01    0.155E-01
DAV:  56    -0.361256859505E+03    0.74878E-05   -0.30743E-05  2745   0.688E-02
   1 F= -.36125686E+03 E0= -.36125686E+03  d E =-.130707E-13  mag=     5.9999
```

This is critic2's table, with the atoms in order of atomic number. Volumes are in bohr³, each of 0.14818 Å³. The last column has the valence electrons in each basin, and the columns cp, ncp and mult, which label the sites, aren't used. Nor are Pop and Lap, the sums of the whole density and its Laplacian, which the cusps spoil.

```
* Integrated atomic properties
# Integrable properties 1 to 4
# Id   cp   ncp   Name  Z   mult     Volume            Pop             Lap          electrons
  1    1    1      Cl   17  --   2.02500004E+02  1.74992257E+01 -1.18232684E+00  7.61077445E+00
  2    2    2      Cl   17  --   2.06112432E+02  1.75591991E+01 -9.12791357E-01  7.61349209E+00
  3    3    3      Cl   17  --   1.93730313E+02  1.74016667E+01  5.27278504E-01  7.58674620E+00
  4    4    4      Cl   17  --   1.90693197E+02  1.74898470E+01  4.05877182E-01  7.60923117E+00
  5    5    5      Cl   17  --   1.85675871E+02  1.72829784E+01  3.50881711E+00  7.59543068E+00
  6    6    6      Cl   17  --   1.92349744E+02  1.75566907E+01  7.67757230E-01  7.59721950E+00
  7    7    7      Cl   17  --   2.00327429E+02  1.76956999E+01  1.56080870E+00  7.59878228E+00
  8    8    8      Cl   17  --   2.16030064E+02  1.82688370E+01 -1.53369544E+00  7.57961971E+00
  9    9    9      Cl   17  --   2.18277925E+02  1.73064276E+01  1.72718913E+00  7.57682322E+00
  10   10   10     Cl   17  --   2.00374096E+02  1.72392776E+01  1.73553298E-01  7.59164398E+00
  11   11   11     Cl   17  --   2.15126440E+02  1.78371424E+01 -6.26797569E-01  7.61093681E+00
  12   12   12     Cl   17  --   2.01580541E+02  1.72780617E+01  6.52826378E-01  7.56169327E+00
  13   13   13     Cl   17  --   2.01684651E+02  1.78295995E+01 -2.62304737E-01  7.61307199E+00
  14   14   14     Cl   17  --   2.17010912E+02  1.74350554E+01  3.68587053E-01  7.56563099E+00
  15   15   15     Cl   17  --   2.10345696E+02  1.79730565E+01  4.14745958E-01  7.58306543E+00
  16   16   16     Cl   17  --   2.19608373E+02  1.75938488E+01 -2.42650896E+00  7.60860280E+00
  17   17   17     Cl   17  --   2.14485235E+02  1.74738845E+01 -5.83645158E-01  7.56653471E+00
  18   18   18     Cl   17  --   2.07205774E+02  1.72861648E+01  3.33276204E-01  7.58805209E+00
  19   19   19     Cl   17  --   2.08267092E+02  1.79773220E+01 -1.37066352E+00  7.57047913E+00
  20   20   20     Cl   17  --   2.11777355E+02  1.73076180E+01 -3.61421034E-02  7.58606366E+00
  21   21   21     Cl   17  --   2.07978262E+02  1.76499213E+01 -1.41654787E-01  7.61253496E+00
  22   22   22     Cl   17  --   2.06115144E+02  1.78263140E+01  1.13407139E+00  7.59391875E+00
  23   23   23     Cl   17  --   2.31042463E+02  1.72788433E+01  9.17278165E-01  7.58883595E+00
  24   24   24     Cl   17  --   2.07126465E+02  1.74871075E+01 -4.10609408E-01  7.59369433E+00
  25   25   25     Co   27  --   7.81332097E+01  2.48124523E+01  1.27473789E-01  1.57390618E+01
  26   26   26     Co   27  --   9.10402434E+01  3.16467675E+01 -6.14953598E+00  1.72243755E+01
  27   27   27     Co   27  --   7.17077693E+01  2.48626872E+01  1.98202859E-01  1.57142565E+01
  28   28   28     Co   27  --   9.97559570E+01  2.73660680E+01  1.64638642E+00  1.75904873E+01
  29   29   29     Ga   31  --   7.33260101E+01  3.10887232E+01  8.22735379E-02  1.13683263E+01
  30   30   30     Ga   31  --   1.08160610E+02  3.06150772E+01  1.11400944E+00  1.20521374E+01
  31   31   31     Ga   31  --   9.43756130E+01  3.16914965E+01  1.13863212E+00  1.19939324E+01
  32   32   32     Ga   31  --   1.20610333E+02  3.35088894E+01  1.86086775E+00  1.21071913E+01
  33   33   33     Ga   31  --   9.23474965E+01  2.93843228E+01 -1.11984113E+00  1.19356561E+01
  34   34   34     Ga   31  --   9.74987237E+01  3.11319956E+01  6.37323991E-01  1.19669764E+01
  35   35   35     Ga   31  --   9.81756212E+01  2.95288569E+01 -3.01434716E-02  1.19736288E+01
  36   36   36     Ga   31  --   1.10452947E+02  2.94388860E+01 -8.30445847E-01  1.20595550E+01
  37   37   37     Ga   31  --   1.14037536E+02  2.94727392E+01 -1.07915320E-01  1.20460726E+01
  38   38   38     Ga   31  --   9.64920184E+01  2.89317906E+01 -2.15131140E-01  1.20056254E+01
  39   39   39     Ga   31  --   9.55391687E+01  2.94211295E+01  2.90454470E-01  1.19546880E+01
  40   40   40     Ga   31  --   1.11263989E+02  3.08905328E+01 -1.64753790E+00  1.20651520E+01
------------------------------------------------------------------------------------------------
  Sum                            6.51834273E+03  8.95326204E+02 -9.64184288E-12  3.92000001E+02
```

critic2 took 11.4 s, reading the grids included, with 16 threads (AMD EPYC).

The basins hold 392.000 of the cell's 392 valence electrons, and fill 965.92 of its 965.92 Å³. An atom's charge is the valence count that the calculation gives it, less the electrons N in its basin. Its radius is that of a sphere of the basin's volume.

The moments are sums of VASP's spin density in soft-edged spheres round the atoms, as large as can be without overlapping (radii Co 1.00 Å). They miss the spin between the spheres, so they can lie below VASP's projected moments.

| Site | Atoms | Fractional position | Valence | N | Charge (e) | Volume (Å³) | Radius (Å) | Moment in a sphere (μB) |
| --- | --- | --- | --- | --- | --- | --- | --- | --- |
| Ga1 | 1 | 0.430 0.521 0.512 | 13 | 11.368 | +1.632 | 10.87 | 1.37 | 0.00 |
| Ga2 | 1 | 0.776 0.814 0.380 | 13 | 12.052 | +0.948 | 16.03 | 1.56 | 0.00 |
| Ga3 | 1 | 0.968 0.794 0.198 | 13 | 11.994 | +1.006 | 13.99 | 1.49 | 0.00 |
| Ga4 | 1 | 0.382 0.776 0.251 | 13 | 12.107 | +0.893 | 17.87 | 1.62 | 0.00 |
| Ga5 | 1 | 0.596 0.708 0.076 | 13 | 11.936 | +1.064 | 13.68 | 1.48 | 0.00 |
| Ga6 | 1 | 0.766 0.040 0.234 | 13 | 11.967 | +1.033 | 14.45 | 1.51 | 0.00 |
| Ga7 | 1 | 0.400 0.349 0.913 | 13 | 11.974 | +1.026 | 14.55 | 1.51 | 0.00 |
| Ga8 | 1 | 0.578 0.216 0.735 | 13 | 12.060 | +0.940 | 16.37 | 1.58 | 0.00 |
| Ga9 | 1 | 0.185 0.982 0.777 | 13 | 12.046 | +0.954 | 16.90 | 1.59 | 0.00 |
| Ga10 | 1 | 0.008 0.221 0.799 | 13 | 12.006 | +0.994 | 14.30 | 1.51 | 0.00 |
| Ga11 | 1 | 0.215 0.087 0.613 | 13 | 11.955 | +1.045 | 14.16 | 1.50 | 0.00 |
| Ga12 | 1 | 0.353 0.458 0.726 | 13 | 12.065 | +0.935 | 16.49 | 1.58 | 0.00 |
| Co1 | 1 | 0.677 0.383 0.310 | 17 | 15.739 | +1.261 | 11.58 | 1.40 | +2.62 |
| Co2 | 1 | 0.673 0.776 0.231 | 17 | 17.224 | -0.224 | 13.49 | 1.48 | +0.01 |
| Co3 | 1 | 0.010 0.031 0.010 | 17 | 15.714 | +1.286 | 10.63 | 1.36 | +2.64 |
| Co4 | 1 | 0.296 0.229 0.762 | 17 | 17.590 | -0.590 | 14.78 | 1.52 | 0.00 |
| Cl1 | 1 | 0.865 0.622 0.421 | 7 | 7.611 | -0.611 | 30.01 | 1.93 | +0.03 |
| Cl2 | 1 | 0.019 0.174 0.163 | 7 | 7.614 | -0.614 | 30.54 | 1.94 | +0.04 |
| Cl3 | 1 | 0.238 0.948 0.316 | 7 | 7.587 | -0.587 | 28.71 | 1.90 | 0.00 |
| Cl4 | 1 | 0.118 0.847 0.075 | 7 | 7.609 | -0.609 | 28.26 | 1.89 | +0.03 |
| Cl5 | 1 | 0.575 0.511 0.216 | 7 | 7.595 | -0.595 | 27.51 | 1.87 | +0.04 |
| Cl6 | 1 | 0.559 0.151 0.188 | 7 | 7.597 | -0.597 | 28.50 | 1.89 | +0.04 |
| Cl7 | 1 | 0.671 0.889 0.993 | 7 | 7.599 | -0.599 | 29.69 | 1.92 | +0.03 |
| Cl8 | 1 | 0.078 0.580 0.203 | 7 | 7.580 | -0.580 | 32.01 | 1.97 | 0.00 |
| Cl9 | 1 | 0.471 0.742 0.475 | 7 | 7.577 | -0.577 | 32.35 | 1.98 | 0.00 |
| Cl10 | 1 | 0.293 0.547 0.998 | 7 | 7.592 | -0.592 | 29.69 | 1.92 | 0.00 |
| Cl11 | 1 | 0.854 0.251 0.367 | 7 | 7.611 | -0.611 | 31.88 | 1.97 | +0.04 |
| Cl12 | 1 | 0.397 0.334 0.388 | 7 | 7.562 | -0.562 | 29.87 | 1.92 | +0.03 |
| Cl13 | 1 | 0.337 0.183 0.009 | 7 | 7.613 | -0.613 | 29.89 | 1.93 | +0.03 |
| Cl14 | 1 | 0.641 0.546 0.624 | 7 | 7.566 | -0.566 | 32.16 | 1.97 | 0.00 |
| Cl15 | 1 | 0.881 0.412 0.769 | 7 | 7.583 | -0.583 | 31.17 | 1.95 | 0.00 |
| Cl16 | 1 | 0.468 0.113 0.537 | 7 | 7.609 | -0.609 | 32.54 | 1.98 | 0.00 |
| Cl17 | 1 | 0.003 0.840 0.860 | 7 | 7.566 | -0.566 | 31.78 | 1.97 | +0.02 |
| Cl18 | 1 | 0.121 0.815 0.632 | 7 | 7.588 | -0.588 | 30.70 | 1.94 | 0.00 |
| Cl19 | 1 | 0.163 0.444 0.573 | 7 | 7.571 | -0.571 | 30.86 | 1.95 | 0.00 |
| Cl20 | 1 | 0.713 0.024 0.713 | 7 | 7.586 | -0.586 | 31.38 | 1.96 | 0.00 |
| Cl21 | 1 | 0.899 0.209 0.937 | 7 | 7.612 | -0.612 | 30.82 | 1.94 | +0.03 |
| Cl22 | 1 | 0.953 0.031 0.503 | 7 | 7.594 | -0.594 | 30.54 | 1.94 | 0.00 |
| Cl23 | 1 | 0.388 0.702 0.787 | 7 | 7.589 | -0.589 | 34.24 | 2.01 | 0.00 |
| Cl24 | 1 | 0.709 0.517 0.985 | 7 | 7.594 | -0.594 | 30.69 | 1.94 | 0.00 |

For an error bar the charges were found again in r²SCAN+U with lighter settings: 500 eV, a 2×1×1 mesh, a grid of 108×144×216 points and no rVV10.

```
* Integrated atomic properties
# Integrable properties 1 to 4
# Id   cp   ncp   Name  Z   mult     Volume            Pop             Lap          electrons
  1    1    1      Cl   17  --   2.02441153E+02  1.73667646E+01 -1.13575581E+00  7.60892721E+00
  2    2    2      Cl   17  --   2.06041233E+02  1.81079271E+01 -1.33190091E+00  7.61219970E+00
  3    3    3      Cl   17  --   1.93698076E+02  1.72812904E+01  9.09198320E-02  7.58761148E+00
  4    4    4      Cl   17  --   1.90803213E+02  1.77321181E+01  4.21038514E-01  7.61138257E+00
  5    5    5      Cl   17  --   1.86096704E+02  1.73881419E+01  3.42183675E+00  7.59449247E+00
  6    6    6      Cl   17  --   1.92157343E+02  1.70491686E+01 -2.36410086E-01  7.58966500E+00
  7    7    7      Cl   17  --   2.00461633E+02  1.70842515E+01  6.62704299E-01  7.60076972E+00
  8    8    8      Cl   17  --   2.16314182E+02  1.71895833E+01 -1.44230001E-01  7.57989316E+00
  9    9    9      Cl   17  --   2.18461329E+02  1.78328838E+01 -9.23693858E-01  7.57632819E+00
  10   10   10     Cl   17  --   2.00352457E+02  1.72583705E+01 -8.36699253E-01  7.59156721E+00
  11   11   11     Cl   17  --   2.15001302E+02  1.78143205E+01  2.61073246E+00  7.60928684E+00
  12   12   12     Cl   17  --   2.01532096E+02  1.95237102E+01 -4.02174542E-01  7.56199968E+00
  13   13   13     Cl   17  --   2.01780890E+02  1.73522761E+01 -1.74761843E+00  7.61509588E+00
  14   14   14     Cl   17  --   2.16913478E+02  1.72212048E+01 -1.10556148E+00  7.56459487E+00
  15   15   15     Cl   17  --   2.10425497E+02  1.81083539E+01 -2.42804744E+00  7.58299356E+00
  16   16   16     Cl   17  --   2.19501975E+02  1.73962483E+01  1.03769320E-01  7.60806558E+00
  17   17   17     Cl   17  --   2.14486326E+02  1.72532446E+01 -5.75980812E-01  7.56284203E+00
  18   18   18     Cl   17  --   2.07359580E+02  1.73627472E+01 -1.59629760E+00  7.58649394E+00
  19   19   19     Cl   17  --   2.08182862E+02  1.76402886E+01  4.49237610E-01  7.56915867E+00
  20   20   20     Cl   17  --   2.11975352E+02  1.76787827E+01  5.01635897E-02  7.58626599E+00
  21   21   21     Cl   17  --   2.08143075E+02  1.75760816E+01 -2.21781443E+00  7.61375153E+00
  22   22   22     Cl   17  --   2.06038654E+02  1.72025086E+01 -1.19838122E-01  7.59511194E+00
  23   23   23     Cl   17  --   2.31199045E+02  2.12388191E+01  9.62933214E+00  7.59513692E+00
  24   24   24     Cl   17  --   2.07111136E+02  1.71924499E+01 -6.16117063E-01  7.59378922E+00
  25   25   25     Co   27  --   7.81794978E+01  3.63821778E+01 -3.64328568E+00  1.57404411E+01
  26   26   26     Co   27  --   9.05956531E+01  2.76240129E+01 -5.18807716E+00  1.72164670E+01
  27   27   27     Co   27  --   7.13744803E+01  2.61703820E+01  1.40589569E-01  1.57077515E+01
  28   28   28     Co   27  --   9.90400036E+01  2.81518680E+01 -5.67280334E+00  1.75662171E+01
  29   29   29     Ga   31  --   7.34519800E+01  2.80076971E+01  3.00811086E-01  1.13730835E+01
  30   30   30     Ga   31  --   1.07982158E+02  3.16723074E+01  2.29562326E+00  1.20523200E+01
  31   31   31     Ga   31  --   9.42431578E+01  2.87191146E+01  1.14554028E+00  1.19963384E+01
  32   32   32     Ga   31  --   1.20328364E+02  2.89799942E+01  2.77514298E+00  1.21075931E+01
  33   33   33     Ga   31  --   9.22324125E+01  2.85863041E+01 -5.87793881E-01  1.19378761E+01
  34   34   34     Ga   31  --   9.84395209E+01  2.92224375E+01  1.07102096E+00  1.19760786E+01
  35   35   35     Ga   31  --   9.78810266E+01  3.15566842E+01  1.53542215E+00  1.19735714E+01
  36   36   36     Ga   31  --   1.10147164E+02  2.89554531E+01  2.26013960E+00  1.20595230E+01
  37   37   37     Ga   31  --   1.14266304E+02  2.91400605E+01 -3.16395176E+00  1.20571806E+01
  38   38   38     Ga   31  --   9.62218877E+01  3.02166536E+01  2.89745092E+00  1.20053903E+01
  39   39   39     Ga   31  --   9.54635601E+01  2.87099541E+01 -6.19956535E-01  1.19567613E+01
  40   40   40     Ga   31  --   1.12016967E+02  3.89690914E+01  2.43253286E+00  1.20759836E+01
------------------------------------------------------------------------------------------------
  Sum                            6.51834273E+03  9.05915728E+02 -1.17075238E-11  3.92000000E+02
```

critic2 took 12.8 s, reading the grids included, with 16 threads (AMD EPYC).

Then they were found with those settings in the hybrid HSE06, with no U.

```
       N       E                     dE             d eps       ncg     rms          rms(c)
DAV:   1    -0.178867103555E+03   -0.17887E+03   -0.45670E+00  3112   0.245E+01    0.388E+00
DAV:   2    -0.179038235346E+03   -0.17113E+00   -0.16572E+00  3208   0.963E+00    0.547E+00
DAV:   3    -0.179060411336E+03   -0.22176E-01   -0.24557E-01  3376   0.502E+00    0.589E+00
DAV:   4    -0.179065907466E+03   -0.54961E-02   -0.43967E-02  3032   0.154E+00    0.512E+00
DAV:   5    -0.179068747360E+03   -0.28399E-02   -0.14698E-02  1840   0.136E+00    0.419E+00
DAV:   6    -0.179070615860E+03   -0.18685E-02   -0.51797E-03  1464   0.846E-01    0.333E+00
DAV:   7    -0.179071948721E+03   -0.13329E-02   -0.36949E-03  1464   0.697E-01    0.264E+00
DAV:   8    -0.179072980723E+03   -0.10320E-02   -0.36450E-03  1400   0.633E-01    0.205E+00
DAV:   9    -0.179073617708E+03   -0.63698E-03   -0.18253E-03  1192   0.592E-01    0.157E+00
DAV:  10    -0.179074061025E+03   -0.44332E-03   -0.16641E-03  1112   0.515E-01    0.120E+00
DAV:  11    -0.179074373597E+03   -0.31257E-03   -0.12389E-03  1000   0.507E-01    0.946E-01
DAV:  12    -0.179074621372E+03   -0.24777E-03   -0.11752E-03  1008   0.459E-01    0.740E-01
DAV:  13    -0.179074852286E+03   -0.23091E-03   -0.13413E-03  1008   0.446E-01    0.617E-01
DAV:  14    -0.179075003352E+03   -0.15107E-03   -0.70182E-04   976   0.409E-01
   1 F= -.17907500E+03 E0= -.17907500E+03  d E =-.277173E-28  mag=     6.0000
```

```
* Integrated atomic properties
# Integrable properties 1 to 4
# Id   cp   ncp   Name  Z   mult     Volume            Pop             Lap          electrons
  1    1    1      Cl   17  --   2.02537366E+02  1.73714769E+01 -7.48551681E-01  7.61325208E+00
  2    2    2      Cl   17  --   2.06108364E+02  1.81132058E+01 -1.23248104E+00  7.61727177E+00
  3    3    3      Cl   17  --   1.94132030E+02  1.72939212E+01  1.06398013E-01  7.60001887E+00
  4    4    4      Cl   17  --   1.90873865E+02  1.77379926E+01  1.77784632E-01  7.61703881E+00
  5    5    5      Cl   17  --   1.86011060E+02  1.73907275E+01  3.41791093E+00  7.59667705E+00
  6    6    6      Cl   17  --   1.92144527E+02  1.70537712E+01 -1.75883322E-01  7.59354795E+00
  7    7    7      Cl   17  --   2.00514766E+02  1.70892479E+01  9.86231730E-01  7.60527012E+00
  8    8    8      Cl   17  --   2.17020962E+02  1.72017463E+01 -2.80252469E-01  7.59222747E+00
  9    9    9      Cl   17  --   2.19015233E+02  1.78440691E+01 -7.87804343E-01  7.58743109E+00
  10   10   10     Cl   17  --   2.00695960E+02  1.72689778E+01 -7.02603064E-01  7.60204659E+00
  11   11   11     Cl   17  --   2.15018083E+02  1.78188441E+01  2.77870971E+00  7.61359571E+00
  12   12   12     Cl   17  --   2.01577855E+02  1.95269333E+01 -3.68153795E-01  7.56518825E+00
  13   13   13     Cl   17  --   2.01826895E+02  1.73573784E+01 -2.08784009E+00  7.61973021E+00
  14   14   14     Cl   17  --   2.17332289E+02  1.72321100E+01 -1.16875044E+00  7.57540535E+00
  15   15   15     Cl   17  --   2.10874828E+02  1.81213019E+01 -1.81092579E+00  7.59591626E+00
  16   16   16     Cl   17  --   2.20076612E+02  1.74095997E+01  6.92142297E-03  7.62143117E+00
  17   17   17     Cl   17  --   2.14794618E+02  1.72611077E+01 -6.06021602E-01  7.57066347E+00
  18   18   18     Cl   17  --   2.07776301E+02  1.73756831E+01 -1.56716146E+00  7.59936984E+00
  19   19   19     Cl   17  --   2.08584150E+02  1.76509274E+01  3.41715646E-01  7.57964495E+00
  20   20   20     Cl   17  --   2.12439423E+02  1.76902313E+01 -6.02730023E-02  7.59778860E+00
  21   21   21     Cl   17  --   2.08292867E+02  1.75821917E+01 -2.18351836E+00  7.61993256E+00
  22   22   22     Cl   17  --   2.06388940E+02  1.72136429E+01 -1.10960850E-01  7.60610667E+00
  23   23   23     Cl   17  --   2.31627790E+02  2.12480093E+01  8.80466287E+00  7.60468776E+00
  24   24   24     Cl   17  --   2.07487547E+02  1.72033035E+01 -6.16245092E-01  7.60453110E+00
  25   25   25     Co   27  --   7.86160724E+01  3.63892922E+01 -3.75601054E+00  1.57475175E+01
  26   26   26     Co   27  --   9.43787784E+01  2.77405170E+01 -4.62824811E+00  1.73324070E+01
  27   27   27     Co   27  --   7.19596166E+01  2.61797215E+01  1.94176499E-01  1.57170844E+01
  28   28   28     Co   27  --   1.03415114E+02  2.82821610E+01 -3.12143166E+00  1.76953295E+01
  29   29   29     Ga   31  --   7.26363479E+01  2.79868867E+01  3.99429989E-01  1.13527179E+01
  30   30   30     Ga   31  --   1.06656141E+02  3.16324244E+01  1.78132561E+00  1.20128932E+01
  31   31   31     Ga   31  --   9.30995258E+01  2.86790720E+01  7.96603585E-01  1.19566376E+01
  32   32   32     Ga   31  --   1.18558847E+02  2.89349223E+01  2.75493425E+00  1.20629601E+01
  33   33   33     Ga   31  --   9.10460283E+01  2.85458847E+01 -6.97239500E-01  1.18978881E+01
  34   34   34     Ga   31  --   9.71219382E+01  2.91814876E+01  1.06916110E+00  1.19354621E+01
  35   35   35     Ga   31  --   9.66665860E+01  3.15188291E+01  1.46154360E+00  1.19362803E+01
  36   36   36     Ga   31  --   1.08638772E+02  2.89134236E+01  2.06217017E+00  1.20181484E+01
  37   37   37     Ga   31  --   1.12547490E+02  2.90958202E+01 -2.51402511E+00  1.20135214E+01
  38   38   38     Ga   31  --   9.50813748E+01  3.01787796E+01  1.94268181E+00  1.19680696E+01
  39   39   39     Ga   31  --   9.41664056E+01  2.86709315E+01 -4.69520685E-01  1.19183720E+01
  40   40   40     Ga   31  --   1.10601360E+02  3.89282934E+01  6.11540434E-01  1.20359369E+01
------------------------------------------------------------------------------------------------
  Sum                            6.51834273E+03  9.05914847E+02  2.08758566E-11  3.92000000E+02
```

The error bar is the root of the sum of the squares of the two changes in each element's mean. It covers the settings and the choice between these two functionals, and not the choice of how to divide space.

| Element | First run (e) | Lighter settings (e) | HSE06 (e) | ± |
| --- | --- | --- | --- | --- |
| Ga | +1.039 | +1.036 | +1.074 | 0.039 |
| Co | +0.433 | +0.442 | +0.377 | 0.066 |
| Cl | -0.592 | -0.592 | -0.600 | 0.008 |

Hirshfeld's rule divides space otherwise. It shares the density at each point among the atoms in proportion to their free, neutral densities, and usually gives smaller charges. Here it was applied to the smooth valence density of the first run.

```
* Integrated atomic properties
# Integrable properties 1 to 4
# Id   cp   ncp   Name  Z   mult     Volume            Pop             Lap          electrons
  1    1    1      Cl   17  --   1.67804358E+02  1.70026551E+01 -8.23039006E-01  7.11765592E+00
  2    2    2      Cl   17  --   1.72658025E+02  1.70792331E+01 -8.00647286E-01  7.13672765E+00
  3    3    3      Cl   17  --   1.60598980E+02  1.69018397E+01 -8.51857367E-01  7.08752948E+00
  4    4    4      Cl   17  --   1.59384457E+02  1.69974998E+01 -8.30303922E-01  7.11932976E+00
  5    5    5      Cl   17  --   1.50957282E+02  1.67593594E+01 -8.63109808E-01  7.08080780E+00
  6    6    6      Cl   17  --   1.61634822E+02  1.70778809E+01 -7.60230039E-01  7.12219559E+00
  7    7    7      Cl   17  --   1.68650334E+02  1.72048799E+01 -7.81370520E-01  7.11102509E+00
  8    8    8      Cl   17  --   1.78307103E+02  1.77785147E+01 -8.36761972E-01  7.08992156E+00
  9    9    9      Cl   17  --   1.75663161E+02  1.68316873E+01 -7.91842903E-01  7.10225561E+00
  10   10   10     Cl   17  --   1.68604924E+02  1.67490076E+01 -8.38443800E-01  7.10209518E+00
  11   11   11     Cl   17  --   1.76054943E+02  1.73569154E+01 -7.77373739E-01  7.13437829E+00
  12   12   12     Cl   17  --   1.67664940E+02  1.67903009E+01 -7.11415384E-01  7.07655762E+00
  13   13   13     Cl   17  --   1.66401680E+02  1.73362115E+01 -8.09975575E-01  7.12307674E+00
  14   14   14     Cl   17  --   1.82040058E+02  1.69732253E+01 -7.35872240E-01  7.10401259E+00
  15   15   15     Cl   17  --   1.73228644E+02  1.74684225E+01 -8.70756919E-01  7.07914159E+00
  16   16   16     Cl   17  --   1.82174704E+02  1.71589086E+01 -7.47770998E-01  7.17410336E+00
  17   17   17     Cl   17  --   1.79355081E+02  1.69996867E+01 -7.39073120E-01  7.09424263E+00
  18   18   18     Cl   17  --   1.74296051E+02  1.68167066E+01 -7.84376097E-01  7.11926557E+00
  19   19   19     Cl   17  --   1.76088784E+02  1.75020173E+01 -7.66316657E-01  7.09548934E+00
  20   20   20     Cl   17  --   1.75899001E+02  1.68100007E+01 -8.57319084E-01  7.08916156E+00
  21   21   21     Cl   17  --   1.71681747E+02  1.71612175E+01 -8.38808320E-01  7.12619592E+00
  22   22   22     Cl   17  --   1.69096187E+02  1.73407521E+01 -8.46742214E-01  7.10879789E+00
  23   23   23     Cl   17  --   1.91114772E+02  1.68766117E+01 -6.26023720E-01  7.18648534E+00
  24   24   24     Cl   17  --   1.72792257E+02  1.69994547E+01 -8.45783821E-01  7.10679423E+00
  25   25   25     Co   27  --   1.51869271E+02  2.58560093E+01  1.59561506E+00  1.67654404E+01
  26   26   26     Co   27  --   1.06513956E+02  3.18062673E+01  2.18606006E-02  1.73389266E+01
  27   27   27     Co   27  --   1.37908086E+02  2.59423724E+01  1.74870801E+00  1.67779353E+01
  28   28   28     Co   27  --   1.04527591E+02  2.72334554E+01 -2.08751011E-01  1.74068945E+01
  29   29   29     Ga   31  --   1.70503820E+02  3.23655309E+01  1.74279046E+00  1.26460458E+01
  30   30   30     Ga   31  --   1.61255990E+02  3.13150665E+01  1.36907148E+00  1.27592578E+01
  31   31   31     Ga   31  --   1.41732126E+02  3.24662524E+01  1.36488850E+00  1.27761082E+01
  32   32   32     Ga   31  --   1.73358025E+02  3.41307616E+01  1.18353978E+00  1.27372235E+01
  33   33   33     Ga   31  --   1.46449471E+02  3.02117278E+01  1.42751982E+00  1.27699070E+01
  34   34   34     Ga   31  --   1.50017062E+02  3.19326713E+01  1.34639253E+00  1.27746193E+01
  35   35   35     Ga   31  --   1.53658927E+02  3.03218799E+01  1.31845204E+00  1.27738372E+01
  36   36   36     Ga   31  --   1.64090443E+02  3.01132861E+01  1.21090107E+00  1.27422387E+01
  37   37   37     Ga   31  --   1.70081433E+02  3.01565540E+01  1.15432543E+00  1.27383452E+01
  38   38   38     Ga   31  --   1.46191724E+02  2.96943072E+01  1.29700551E+00  1.27758247E+01
  39   39   39     Ga   31  --   1.53500256E+02  3.02293529E+01  1.34672654E+00  1.27697427E+01
  40   40   40     Ga   31  --   1.64532254E+02  3.15777199E+01  1.21616869E+00  1.27604079E+01
------------------------------------------------------------------------------------------------
  Sum                            6.51834273E+03  8.95326204E+02 -2.68292055E-10  3.92000001E+02
```

critic2 took 15.7 s, reading the grids included, with 16 threads (AMD EPYC).

| Element | Valence | Mean N | Hirshfeld charge (e) | Bader charge (e) |
| --- | --- | --- | --- | --- |
| Ga | 13 | 12.752 | +0.248 | +1.039 |
| Co | 17 | 17.072 | -0.072 | +0.433 |
| Cl | 7 | 7.112 | -0.112 | -0.592 |

The nominal charges are oxidation states that were assumed with the composition, and not calculated, so they need not be this structure's. Against them the mean Bader charges are Ga +1.04 for +1 (104%), Co +0.43 for +3 (14%) and Cl -0.59 for -1 (59%).

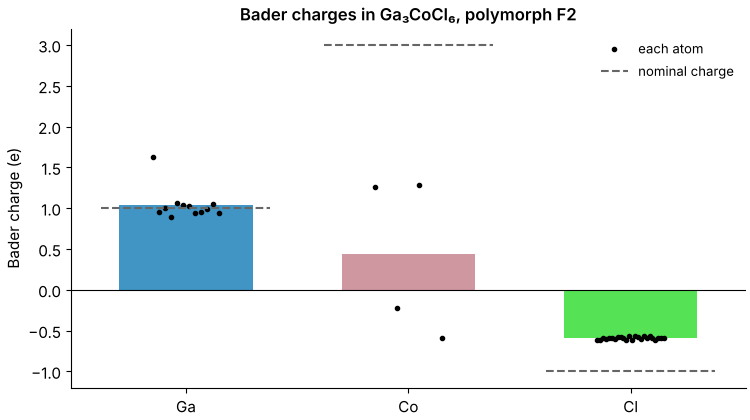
The Bader charge of each atom (dots) and each element's mean (bars), with the assumed nominal charges (dashed).

Neighbours are pairs with no third atom in the sphere that they span, and within 1.2 times either atom's nearest distance, with each distance scaled by the two covalent radii. A contact with under a fifth of the density of the densest one between the same elements is left out, as is one whose line dips twice. Along each pair's straight line the density of all electrons was interpolated, and its least value found. That lies close to the bond critical point of an unbent bond. It is low where closed shells touch, and higher where electrons are shared. Its place divides the distance into two radii.

| Pair | Distance (Å) | In the cell | Least density (e/Å³) | First radius (Å) | Second radius (Å) |
| --- | --- | --- | --- | --- | --- |
| Ga8–Co4 | 2.214 | 1 | 0.546 | 1.13 | 1.08 |
| Ga4–Co2 | 2.222 | 1 | 0.533 | 1.13 | 1.09 |
| Ga9–Co4 | 2.230 | 1 | 0.538 | 1.11 | 1.11 |
| Ga12–Co4 | 2.234 | 1 | 0.534 | 1.14 | 1.09 |
| Ga10–Co4 | 2.243 | 1 | 0.530 | 1.12 | 1.12 |
| Ga3–Co2 | 2.251 | 1 | 0.531 | 1.15 | 1.10 |
| Ga2–Co2 | 2.265 | 1 | 0.505 | 1.16 | 1.11 |
| Ga7–Co4 | 2.272 | 1 | 0.514 | 1.16 | 1.11 |
| Ga5–Co2 | 2.285 | 1 | 0.516 | 1.17 | 1.12 |
| Ga11–Co4 | 2.288 | 1 | 0.507 | 1.17 | 1.12 |
| Ga6–Co2 | 2.305 | 1 | 0.499 | 1.18 | 1.13 |
| Ga12–Cl23 | 2.166 | 1 | 0.657 | 0.97 | 1.19 |
| Ga1–Cl9 | 2.185 | 1 | 0.637 | 0.98 | 1.20 |
| Ga1–Cl14 | 2.185 | 1 | 0.639 | 0.96 | 1.22 |
| Ga1–Cl12 | 2.195 | 1 | 0.624 | 0.97 | 1.23 |
| Ga9–Cl17 | 2.205 | 1 | 0.610 | 0.99 | 1.21 |
| Ga1–Cl19 | 2.207 | 1 | 0.608 | 0.97 | 1.24 |
| Ga11–Cl16 | 2.243 | 1 | 0.560 | 0.99 | 1.26 |
| Ga5–Cl7 | 2.264 | 1 | 0.535 | 1.00 | 1.27 |
| Ga3–Cl4 | 2.281 | 1 | 0.521 | 1.00 | 1.28 |
| Ga10–Cl21 | 2.289 | 1 | 0.513 | 1.01 | 1.28 |
| Ga4–Cl3 | 2.303 | 1 | 0.495 | 1.01 | 1.29 |
| Ga2–Cl1 | 2.308 | 1 | 0.494 | 1.02 | 1.29 |
| Ga7–Cl13 | 2.309 | 1 | 0.486 | 1.02 | 1.29 |
| Ga6–Cl6 | 2.312 | 1 | 0.488 | 1.02 | 1.29 |
| Ga9–Cl18 | 2.314 | 1 | 0.483 | 1.02 | 1.30 |
| Ga8–Cl20 | 2.315 | 1 | 0.484 | 1.02 | 1.30 |
| Ga8–Cl15 | 2.328 | 1 | 0.471 | 1.02 | 1.30 |
| Ga5–Cl10 | 2.338 | 1 | 0.460 | 1.03 | 1.31 |
| Ga4–Cl8 | 2.345 | 1 | 0.459 | 1.03 | 1.31 |
| Ga6–Cl2 | 2.347 | 1 | 0.452 | 1.03 | 1.31 |
| Ga7–Cl24 | 2.357 | 1 | 0.443 | 1.04 | 1.32 |
| Ga11–Cl22 | 2.358 | 1 | 0.430 | 1.04 | 1.32 |
| Ga6–Cl11 | 2.362 | 1 | 0.438 | 1.04 | 1.32 |
| Ga2–Cl22 | 2.364 | 1 | 0.428 | 1.04 | 1.32 |
| Ga7–Cl10 | 2.403 | 1 | 0.402 | 1.06 | 1.35 |
| Ga5–Cl24 | 2.408 | 1 | 0.398 | 1.06 | 1.35 |
| Ga10–Cl15 | 2.409 | 1 | 0.396 | 1.06 | 1.35 |
| Ga3–Cl8 | 2.423 | 1 | 0.389 | 1.07 | 1.36 |
| Ga3–Cl3 | 2.427 | 1 | 0.381 | 1.07 | 1.36 |
| Ga10–Cl20 | 2.429 | 1 | 0.380 | 1.07 | 1.36 |
| Ga11–Cl18 | 2.482 | 1 | 0.344 | 1.09 | 1.39 |
| Ga12–Cl19 | 2.623 | 1 | 0.257 | 1.15 | 1.47 |
| Co2–Cl5 | 2.279 | 1 | 0.459 | 1.00 | 1.28 |
| Co1–Cl5 | 2.315 | 1 | 0.448 | 1.04 | 1.27 |
| Co1–Cl11 | 2.350 | 1 | 0.418 | 1.03 | 1.32 |
| Co1–Cl6 | 2.376 | 1 | 0.393 | 1.05 | 1.33 |
| Co3–Cl13 | 2.388 | 1 | 0.372 | 1.05 | 1.34 |
| Co3–Cl2 | 2.397 | 1 | 0.376 | 1.05 | 1.34 |
| Co1–Cl1 | 2.402 | 1 | 0.364 | 1.06 | 1.35 |
| Co3–Cl7 | 2.409 | 1 | 0.361 | 1.06 | 1.35 |
| Co1–Cl12 | 2.418 | 1 | 0.352 | 1.09 | 1.33 |
| Co3–Cl4 | 2.493 | 1 | 0.295 | 1.10 | 1.40 |
| Co3–Cl21 | 2.525 | 1 | 0.277 | 1.11 | 1.41 |
| Co3–Cl17 | 2.542 | 1 | 0.272 | 1.12 | 1.42 |

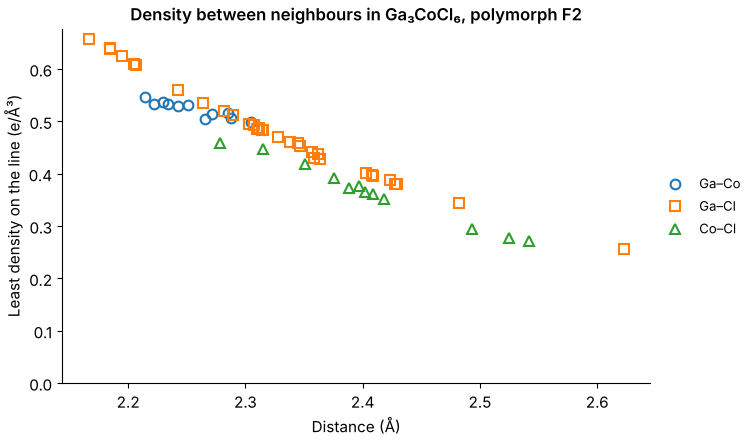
The least electron density on the straight line between each pair of neighbours, against their distance.

This is the density in e/Å³ along the densest contact of each pair of elements, against the share of the way from the first atom to the second.

| Share | Ga–Co, 2.21 Å | Ga–Cl, 2.17 Å | Co–Cl, 2.28 Å |
| --- | --- | --- | --- |
| 0.15 | 34.6 | 36.9 | 21.3 |
| 0.20 | 12.6 | 13.8 | 9.7 |
| 0.25 | 4.47 | 4.97 | 3.85 |
| 0.30 | 1.87 | 2 | 1.58 |
| 0.35 | 1.02 | 1.03 | 0.769 |
| 0.40 | 0.71 | 0.718 | 0.505 |
| 0.45 | 0.587 | 0.657 | 0.461 |
| 0.50 | 0.546 | 0.716 | 0.525 |
| 0.55 | 0.574 | 0.86 | 0.668 |
| 0.60 | 0.711 | 1.08 | 0.888 |
| 0.65 | 1.1 | 1.37 | 1.2 |
| 0.70 | 2.14 | 1.7 | 1.57 |
| 0.75 | 4.84 | 2.04 | 1.95 |
| 0.80 | 11.4 | 3.05 | 2.67 |
| 0.85 | 23.6 | 10.4 | 8.18 |

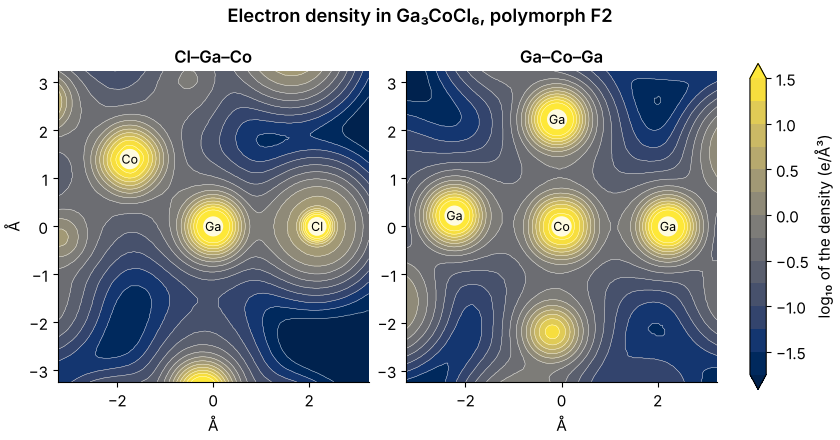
The density of all electrons in planes through Cl–Ga–Co and Ga–Co–Ga, with contours a quarter of a decade apart. Atoms within 0.35 Å of a plane are labelled.

The electron localisation function, ELF, is near 1 where electrons pair, 0.5 in a uniform gas, and near 0 between closed shells. It was found from the smooth valence orbitals, as the mean of the two spins', on a grid of 48×56×96 points, so it is only qualitative near a nucleus, and means nothing inside the cores. These are its values along the same lines.

| Share | Ga–Co | Ga–Cl | Co–Cl |
| --- | --- | --- | --- |
| 0.25 | 0.14 | 0.10 | 0.34 |
| 0.30 | 0.23 | 0.17 | 0.17 |
| 0.35 | 0.29 | 0.19 | 0.08 |
| 0.40 | 0.34 | 0.22 | 0.07 |
| 0.45 | 0.39 | 0.36 | 0.19 |
| 0.50 | 0.38 | 0.59 | 0.47 |
| 0.55 | 0.26 | 0.76 | 0.72 |
| 0.60 | 0.17 | 0.82 | 0.84 |
| 0.65 | 0.17 | 0.82 | 0.86 |
| 0.70 | 0.26 | 0.80 | 0.85 |
| 0.75 | 0.41 | 0.73 | 0.81 |

| Pair | Mean ELF where the density is least |
| --- | --- |
| Ga–Co | 0.40 |
| Ga–Cl | 0.29 |
| Co–Cl | 0.16 |

Its maxima above 0.6 that lie over 0.45 Å from every nucleus mark bonding pairs, lone pairs, or the closed outer shell of an anion or a cation. One this close to a heavy atom can lie inside its core. In a void with almost no density the function is unreliable. Those over 0.5 Å beyond the nearest atom's covalent radius aren't listed. This is the highest beside each site.

| Nearest site | ELF | Fractional position | Distance (Å) | Next nearest | Its distance (Å) |
| --- | --- | --- | --- | --- | --- |
| Cl12 | 0.92 | 0.354 0.250 0.396 | 0.77 | Ga1 | 2.60 |
| Cl8 | 0.92 | 0.062 0.518 0.156 | 0.78 | Ga4 | 2.80 |
| Cl9 | 0.91 | 0.479 0.804 0.521 | 0.78 | Ga1 | 2.51 |
| Cl22 | 0.91 | 0.958 0.107 0.490 | 0.77 | Ga2 | 2.71 |
| Cl3 | 0.91 | 0.292 0.036 0.312 | 0.79 | Cl12 | 2.58 |
| Cl10 | 0.91 | 0.229 0.518 0.031 | 0.74 | Ga5 | 2.68 |
| Cl15 | 0.91 | 0.896 0.482 0.812 | 0.79 | Ga8 | 2.76 |
| Cl24 | 0.91 | 0.771 0.554 0.948 | 0.81 | Ga7 | 2.73 |
| Cl19 | 0.91 | 0.104 0.357 0.552 | 0.76 | Ga1 | 2.59 |
| Cl14 | 0.91 | 0.688 0.482 0.615 | 0.78 | Ga1 | 2.60 |
| Cl5 | 0.91 | 0.562 0.464 0.167 | 0.76 | Co2 | 2.66 |
| Cl20 | 0.91 | 0.667 0.964 0.740 | 0.76 | Ga8 | 2.67 |
| Cl4 | 0.91 | 0.104 0.768 0.042 | 0.77 | Ga3 | 2.62 |
| Cl2 | 0.91 | 0.000 0.250 0.167 | 0.76 | Ga6 | 2.59 |
| Cl13 | 0.91 | 0.375 0.232 0.062 | 0.82 | Cl6 | 2.69 |
| Cl6 | 0.91 | 0.583 0.179 0.146 | 0.74 | Co1 | 2.67 |
| Cl17 | 0.91 | 0.021 0.768 0.865 | 0.75 | Ga9 | 2.64 |
| Cl21 | 0.91 | 0.792 0.179 0.927 | 0.76 | Ga10 | 2.60 |
| Cl7 | 0.91 | 0.625 0.946 0.010 | 0.74 | Ga5 | 2.58 |
| Cl11 | 0.91 | 0.812 0.214 0.406 | 0.78 | Ga6 | 2.68 |
| Cl1 | 0.91 | 0.833 0.607 0.469 | 0.79 | Co1 | 2.71 |
| Cl18 | 0.91 | 0.021 0.750 0.615 | 0.78 | Ga9 | 2.79 |
| Cl16 | 0.91 | 0.458 0.036 0.500 | 0.78 | Ga11 | 2.65 |
| Cl23 | 0.90 | 0.354 0.696 0.833 | 0.76 | Ga12 | 2.44 |
| Ga9 | 0.60 | 0.354 0.089 0.802 | 1.30 | Co4 | 1.72 |

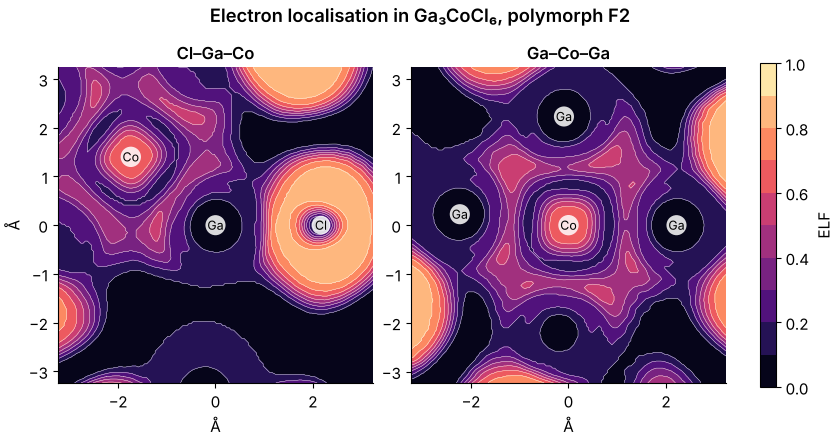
The electron localisation function of the valence electrons in planes through Cl–Ga–Co and Ga–Co–Ga. Atoms within 0.35 Å of a plane are labelled, and values inside their cores mean nothing. Any specks or ragged edges where the density is low are numerical noise.

VASP averages an electron's electrostatic energy in the smooth density over a small sphere round each nucleus. Between atoms of one element, a lower energy tends to bind the core electrons more tightly. It isn't a core level, which also feels exchange and correlation, and the true shape of the atom's own shells inside its sphere. So calculated core levels can split by more or less. These are VASP's values in eV, with the atoms in order of atomic number.

```
 average (electrostatic) potential at core
       1-151.2452       2-150.8011       3-151.5446       4-151.0576       5-150.9838
       6-150.8030       7-150.9673       8-151.4491       9-151.5952      10-151.1570
      11-150.9563      12-151.6289      13-150.8329      14-151.4784      15-151.6435
      16-150.6816      17-151.3228      18-151.1279      19-151.5159      20-151.4937
      21-150.9672      22-151.4846      23-150.5133      24-151.1786      25 -94.1575
      26 -92.3102      27 -94.1205      28 -92.2934      29-119.4188      30-118.4140
      31-118.3776      32-118.4900      33-118.2356      34-118.1312      35-118.1735
      36-118.5735      37-118.4906      38-118.4514      39-118.3313      40-118.2691
```

| Site | Energy at the core (eV) | Below the element's mean (eV) | Madelung potential of the Bader charges (V) | Of the nominal charges (V) |
| --- | --- | --- | --- | --- |
| Ga1 | -119.419 | +0.97 | -13.31 | -18.53 |
| Ga2 | -118.414 | -0.03 | -5.92 | -2.19 |
| Ga3 | -118.378 | -0.07 | -5.76 | +1.74 |
| Ga4 | -118.490 | +0.04 | -5.12 | +0.99 |
| Ga5 | -118.236 | -0.21 | -6.81 | +0.91 |
| Ga6 | -118.131 | -0.32 | -5.90 | +1.59 |
| Ga7 | -118.174 | -0.27 | -6.27 | +1.80 |
| Ga8 | -118.573 | +0.13 | -5.11 | -0.15 |
| Ga9 | -118.491 | +0.04 | -5.47 | +0.14 |
| Ga10 | -118.451 | +0.01 | -5.51 | +1.00 |
| Ga11 | -118.331 | -0.12 | -6.54 | -3.86 |
| Ga12 | -118.269 | -0.18 | -5.54 | -2.61 |
| Co1 | -94.157 | +0.94 | -11.17 | -23.17 |
| Co2 | -92.310 | -0.91 | +9.80 | -4.15 |
| Co3 | -94.121 | +0.90 | -11.40 | -20.99 |
| Co4 | -92.293 | -0.93 | +14.85 | -2.65 |
| Cl1 | -151.245 | +0.06 | +5.52 | +6.99 |
| Cl2 | -150.801 | -0.38 | +5.26 | +11.95 |
| Cl3 | -151.545 | +0.36 | +5.68 | +8.46 |
| Cl4 | -151.058 | -0.13 | +5.38 | +11.54 |
| Cl5 | -150.984 | -0.20 | +6.09 | +19.23 |
| Cl6 | -150.803 | -0.38 | +5.08 | +11.82 |
| Cl7 | -150.967 | -0.22 | +5.49 | +11.63 |
| Cl8 | -151.449 | +0.26 | +4.95 | +10.07 |
| Cl9 | -151.595 | +0.41 | +5.88 | +2.38 |
| Cl10 | -151.157 | -0.03 | +5.22 | +9.65 |
| Cl11 | -150.956 | -0.23 | +5.15 | +7.89 |
| Cl12 | -151.629 | +0.44 | +5.93 | +5.77 |
| Cl13 | -150.833 | -0.35 | +5.37 | +12.85 |
| Cl14 | -151.478 | +0.29 | +5.48 | +1.11 |
| Cl15 | -151.643 | +0.46 | +5.27 | +6.89 |
| Cl16 | -150.682 | -0.50 | +4.80 | +3.35 |
| Cl17 | -151.323 | +0.14 | +4.51 | +8.62 |
| Cl18 | -151.128 | -0.06 | +4.39 | +2.64 |
| Cl19 | -151.516 | +0.33 | +5.39 | +0.86 |
| Cl20 | -151.494 | +0.31 | +5.70 | +6.55 |
| Cl21 | -150.967 | -0.22 | +5.41 | +11.41 |
| Cl22 | -151.485 | +0.30 | +5.18 | +4.11 |
| Cl23 | -150.513 | -0.67 | +3.71 | +3.57 |
| Cl24 | -151.179 | -0.01 | +5.22 | +9.69 |

The Madelung potentials are Ewald sums over point charges at the other nuclei. A higher one binds electrons more tightly, but it leaves out the atom's own charge and the shapes of its neighbours, so it need not follow small shifts. Their energy, E = ½ Σ qV, is -2.49 eV per atom with the Bader charges and -4.51 with the nominal ones.

## Thermal expansion and heat capacity of polymorph F2

The phonons here are calculated in the learned interatomic potential that was used for the structure search.

A harmonic crystal doesn't expand. A real one does because its frequencies change with strain, so that straining it can lower the phonons' free energy at the cost of some elastic energy. Two routes are taken. The first expands to first order about the static structure, which gives every direction. The second finds the least of the free energy over several volumes, which also gives the bulk modulus against temperature, but it keeps the static shape of the cell at each volume. Neither includes the change of frequency that the phonons' own amplitudes bring.

Polymorph F2's values are those of ordering F2-1 (P1, 40 atoms) alone. It stands for 100% of the weight at 300 K, which is its own and that of any other orderings that weren't calculated and are assigned to it. It is periodic, so disorder among the sites isn't included.

### Polymorph F2

The ordering (P1, 40 atoms) was taken from DFT and relaxed again in the learned potential, since phonons need a structure at rest in the forces that are used. Its volume went from 24.148 to 24.292 Å³ per atom, a change of 0.6%, and the furthest that an atom moved within the cell was 0.173 Å. The conventional cell is then a = 7.575, b = 9.319 and c = 15.207 Å, with α = 103.5°, β = 92.3° and γ = 110.1°.

The force constants come from moving each of the 40 atoms of the primitive cell by ±0.02 Å along three axes, in a supercell of 1840 atoms whose shortest repeat is 36.8 Å. On a mesh of 10×8×4 wave vectors, which avoids Γ, the frequencies reach 12.49 THz and average 5.28 THz. The lowest is 0.21 THz, so none is imaginary.

The mesh's modes are spread as follows, per atom of the crystal. Each mode is divided among the elements by their shares of its kinetic energy.

| Frequency (THz) | All | Cl | Co | Ga |
| --- | --- | --- | --- | --- |
| 0.00 to 0.42 | 0.0030 | 0.0013 | 0.0004 | 0.0013 |
| 0.42 to 0.83 | 0.0495 | 0.0257 | 0.0051 | 0.0187 |
| 0.83 to 1.25 | 0.1047 | 0.0556 | 0.0094 | 0.0397 |
| 1.25 to 1.67 | 0.1445 | 0.0751 | 0.0096 | 0.0598 |
| 1.67 to 2.08 | 0.1766 | 0.0935 | 0.0108 | 0.0722 |
| 2.08 to 2.50 | 0.1780 | 0.1020 | 0.0099 | 0.0660 |
| 2.50 to 2.91 | 0.1866 | 0.1152 | 0.0115 | 0.0599 |
| 2.91 to 3.33 | 0.1977 | 0.1237 | 0.0155 | 0.0584 |
| 3.33 to 3.75 | 0.1870 | 0.1181 | 0.0130 | 0.0560 |
| 3.75 to 4.16 | 0.1584 | 0.0933 | 0.0119 | 0.0533 |
| 4.16 to 4.58 | 0.1489 | 0.0965 | 0.0124 | 0.0400 |
| 4.58 to 5.00 | 0.1084 | 0.0639 | 0.0108 | 0.0337 |
| 5.00 to 5.41 | 0.1192 | 0.0829 | 0.0073 | 0.0290 |
| 5.41 to 5.83 | 0.1172 | 0.0834 | 0.0043 | 0.0295 |
| 5.83 to 6.24 | 0.0656 | 0.0428 | 0.0041 | 0.0187 |
| 6.24 to 6.66 | 0.0966 | 0.0672 | 0.0097 | 0.0196 |
| 6.66 to 7.08 | 0.1027 | 0.0654 | 0.0069 | 0.0303 |
| 7.08 to 7.49 | 0.0759 | 0.0546 | 0.0091 | 0.0123 |
| 7.49 to 7.91 | 0.0444 | 0.0287 | 0.0075 | 0.0082 |
| 7.91 to 8.33 | 0.0802 | 0.0540 | 0.0088 | 0.0174 |
| 8.33 to 8.74 | 0.1056 | 0.0700 | 0.0090 | 0.0266 |
| 8.74 to 9.16 | 0.0812 | 0.0560 | 0.0098 | 0.0154 |
| 9.16 to 9.58 | 0.0512 | 0.0338 | 0.0047 | 0.0128 |
| 9.58 to 9.99 | 0.0669 | 0.0413 | 0.0099 | 0.0156 |
| 9.99 to 10.41 | 0.0538 | 0.0260 | 0.0143 | 0.0135 |
| 10.41 to 10.82 | 0.1009 | 0.0542 | 0.0246 | 0.0221 |
| 10.82 to 11.24 | 0.0591 | 0.0229 | 0.0178 | 0.0184 |
| 11.24 to 11.66 | 0.0466 | 0.0179 | 0.0125 | 0.0161 |
| 11.66 to 12.07 | 0.0617 | 0.0269 | 0.0109 | 0.0239 |
| 12.07 to 12.49 | 0.0280 | 0.0081 | 0.0085 | 0.0113 |

#### Heat capacity and entropy

With x = hν/kT, a mode adds k·x²eˣ/(eˣ − 1)² to the heat capacity, k[x/(eˣ − 1) − ln(1 − e⁻ˣ)] to the entropy, and hν/2 + kT ln(1 − e⁻ˣ) to the free energy. These are averaged over the mesh, and given per atom. The mean square frequency is 37.86 THz², which corresponds to a Debye temperature of (h/k)·√(5⟨ν²⟩/3) = 381 K.

| T (K) | Free energy (meV) | Energy (meV) | Entropy (k) | Cv (k) | Cv (J/(g K)) |
| --- | --- | --- | --- | --- | --- |
| 0 | 32.78 | 32.78 | 0.0000 | 0.0000 | 0.0000 |
| 30 | 32.57 | 33.23 | 0.2565 | 0.5056 | 0.0874 |
| 40 | 32.27 | 33.78 | 0.4375 | 0.7625 | 0.1319 |
| 50 | 31.81 | 34.54 | 0.6335 | 0.9991 | 0.1728 |
| 75 | 29.91 | 37.25 | 1.1356 | 1.4873 | 0.2572 |
| 100 | 26.94 | 40.86 | 1.6159 | 1.8505 | 0.3200 |
| 125 | 22.97 | 45.15 | 2.0590 | 2.1165 | 0.3660 |
| 150 | 18.09 | 49.93 | 2.4629 | 2.3100 | 0.3995 |
| 200 | 5.92 | 60.46 | 3.1647 | 2.5563 | 0.4421 |
| 250 | −9.01 | 71.81 | 3.7515 | 2.6958 | 0.4662 |
| 300 | −26.28 | 83.62 | 4.2510 | 2.7802 | 0.4808 |
| 350 | −45.55 | 95.72 | 4.6840 | 2.8344 | 0.4902 |
| 400 | −66.57 | 108.02 | 5.0650 | 2.8711 | 0.4965 |
| 450 | −89.14 | 120.45 | 5.4047 | 2.8970 | 0.5010 |
| 500 | −113.10 | 132.97 | 5.7110 | 2.9159 | 0.5042 |
| 600 | −164.68 | 158.22 | 6.2450 | 2.9410 | 0.5086 |
| 700 | −220.50 | 183.63 | 6.6996 | 2.9563 | 0.5112 |
| 800 | −279.97 | 209.15 | 7.0951 | 2.9664 | 0.5130 |
| 900 | −342.65 | 234.75 | 7.4449 | 2.9734 | 0.5142 |
| 1000 | −408.18 | 260.39 | 7.7585 | 2.9784 | 0.5151 |

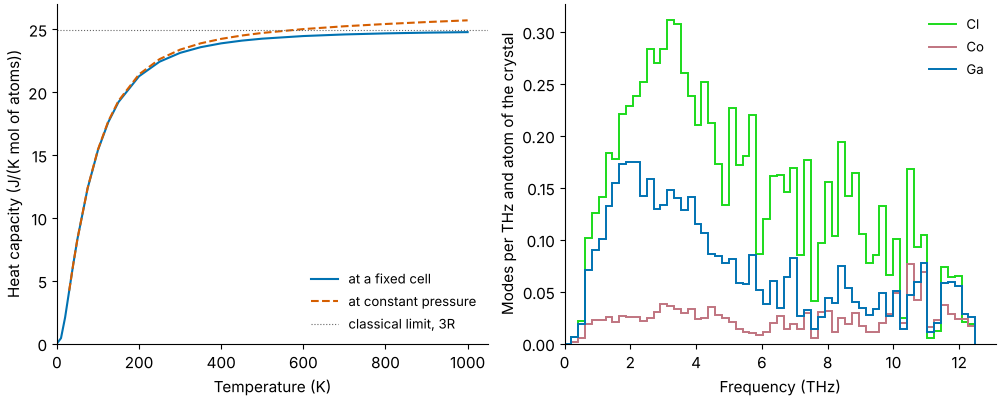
The lattice's heat capacity in F2 (left), and the density of the phonons from which it comes, divided among the elements by their shares of each mode's kinetic energy (right).

#### Stiffness

The cell was strained by ±0.6% in each of the six Voigt directions, with shears as engineering strains, and its atoms were relaxed each time. x, y and z are the Cartesian axes in which the conventional cell's unit vectors are a = (1.000, 0.001, 0.001), b = (−0.345, 0.939, −0.005), c = (−0.042, −0.259, 0.965). Stresses are in GPa, and positive in tension.

| Strain | xx | yy | zz | yz | xz | xy | Energy (meV/atom) | Largest shift (Å) |
| --- | --- | --- | --- | --- | --- | --- | --- | --- |
| +xx | 0.241 | 0.050 | 0.054 | 0.010 | 0.004 | −0.006 | 0.113 | 0.020 |
| −xx | −0.246 | −0.051 | −0.057 | −0.010 | −0.004 | 0.005 | 0.114 | 0.020 |
| +yy | 0.049 | 0.228 | 0.081 | 0.004 | −0.002 | −0.012 | 0.105 | 0.029 |
| −yy | −0.052 | −0.235 | −0.084 | −0.005 | 0.002 | 0.012 | 0.109 | 0.032 |
| +zz | 0.053 | 0.081 | 0.267 | 0.002 | 0.027 | 0.005 | 0.122 | 0.030 |
| −zz | −0.058 | −0.084 | −0.275 | −0.003 | −0.028 | −0.006 | 0.127 | 0.029 |
| +yz | 0.010 | 0.004 | 0.002 | 0.087 | 0.014 | −0.004 | 0.042 | 0.015 |
| −yz | −0.011 | −0.004 | −0.003 | −0.087 | −0.014 | 0.003 | 0.042 | 0.016 |
| +xz | 0.003 | −0.002 | 0.027 | 0.014 | 0.057 | 0.006 | 0.026 | 0.016 |
| −xz | −0.004 | 0.002 | −0.029 | −0.014 | −0.057 | −0.006 | 0.026 | 0.016 |
| +xy | −0.006 | −0.012 | 0.005 | −0.003 | 0.006 | 0.046 | 0.023 | 0.017 |
| −xy | 0.006 | 0.013 | −0.006 | 0.004 | −0.006 | −0.046 | 0.021 | 0.017 |

Each column of the stiffness is the difference between two such stresses over 0.012. So C₁₁ = (0.241 − (−0.246))/0.012 = 40.6 GPa. Making the matrix symmetric and giving it the relaxed structure's symmetry changes no entry by more than 0.1 GPa.

| C (GPa) | xx | yy | zz | yz | xz | xy |
| --- | --- | --- | --- | --- | --- | --- |
| xx | 40.6 | 8.4 | 9.3 | 1.7 | 0.6 | −1.0 |
| yy | 8.4 | 38.6 | 13.7 | 0.7 | −0.3 | −2.1 |
| zz | 9.3 | 13.7 | 45.1 | 0.4 | 4.7 | 1.0 |
| yz | 1.7 | 0.7 | 0.4 | 14.5 | 2.3 | −0.6 |
| xz | 0.6 | −0.3 | 4.7 | 2.3 | 9.5 | 1.0 |
| xy | −1.0 | −2.1 | 1.0 | −0.6 | 1.0 | 7.6 |

Its least eigenvalue is 6.7 GPa, so it resists every strain. Its inverse is the compliance S, and one over the sum of S's upper left nine entries is the static bulk modulus under even pressure, 20.2 GPa.

#### Grüneisen parameters

The force constants were calculated again in each of the twelve strained cells. A mode with eigenvector e and angular frequency ω then has γᵢ = −⟨e|∂D/∂εᵢ|e⟩/(2ω²) = −∂ln ω/∂εᵢ, where D is the dynamical matrix, and its volume parameter is the mean of γ along x, y and z. The optical modes at Γ are these. Modes within 0.005 THz share their mean. No separate long-range electric term is added to the phonons, so the splitting of longitudinal from transverse optical modes is missing at Γ and rough near it.

| Mode | THz | Mostly | γ xx | γ yy | γ zz | γ volume |
| --- | --- | --- | --- | --- | --- | --- |
| 4 | 0.86 | Cl 50% | 1.28 | −1.27 | 2.01 | 0.67 |
| 5 | 0.97 | Cl 51% | 1.17 | 1.26 | 1.86 | 1.43 |
| 6 | 1.08 | Cl 53% | 0.73 | 1.67 | 2.07 | 1.49 |
| 7 | 1.11 | Cl 61% | 1.39 | 0.67 | 1.39 | 1.15 |
| 8 | 1.30 | Cl 61% | 0.71 | −0.42 | 0.70 | 0.33 |
| 9 | 1.35 | Cl 53% | 0.77 | 1.20 | 0.96 | 0.97 |
| 10 | 1.39 | Cl 66% | 0.59 | 0.45 | 0.97 | 0.67 |
| 11 | 1.55 | Ga 55% | 0.29 | 1.21 | 1.68 | 1.06 |
| 12 | 1.55 | Cl 48% | 0.29 | 1.21 | 1.68 | 1.06 |
| 13 | 1.70 | Cl 54% | 0.53 | −0.15 | 1.00 | 0.46 |
| 14 | 1.77 | Cl 68% | 1.94 | 1.17 | 1.58 | 1.57 |
| 15 | 1.86 | Cl 51% | 0.91 | 1.93 | 0.92 | 1.25 |
| 16 | 1.87 | Cl 51% | −0.06 | 1.13 | 1.46 | 0.84 |
| 17 | 1.95 | Cl 73% | 1.02 | 2.73 | 2.04 | 1.93 |
| 18 | 2.00 | Cl 52% | 0.81 | 0.66 | 1.36 | 0.94 |
| 19 | 2.02 | Cl 50% | 0.79 | 0.35 | 0.41 | 0.52 |
| 20 | 2.05 | Ga 54% | 0.02 | 0.76 | 0.45 | 0.41 |
| 21 | 2.13 | Ga 54% | 0.60 | 1.35 | 0.63 | 0.86 |
| 22 | 2.20 | Cl 60% | 0.22 | 0.59 | 0.52 | 0.44 |
| 23 | 2.28 | Cl 57% | 0.19 | 0.38 | 0.93 | 0.50 |
| 24 | 2.29 | Cl 58% | 1.01 | 0.99 | 1.53 | 1.18 |
| 25 | 2.36 | Cl 58% | 0.72 | 0.22 | 0.67 | 0.54 |
| 26 | 2.43 | Cl 68% | 0.86 | 1.25 | 0.95 | 1.02 |
| 27 | 2.53 | Cl 59% | 0.45 | 1.46 | 1.95 | 1.29 |
| 28 | 2.56 | Cl 53% | 0.68 | 1.06 | 0.67 | 0.80 |
| 29 | 2.62 | Cl 60% | 0.66 | 0.60 | 0.93 | 0.73 |
| 30 | 2.67 | Cl 55% | 0.73 | 1.09 | 1.63 | 1.15 |
| 31 | 2.73 | Cl 68% | 0.37 | 0.78 | 0.56 | 0.57 |
| 32 | 2.76 | Cl 66% | 0.55 | 1.12 | 1.06 | 0.91 |
| 33 | 2.78 | Cl 60% | 0.65 | 0.82 | 0.61 | 0.70 |
| 34 | 2.84 | Cl 57% | 0.61 | 0.98 | 1.25 | 0.95 |
| 35 | 2.96 | Cl 63% | 0.66 | 1.21 | 0.62 | 0.83 |
| 36 | 3.00 | Cl 61% | 0.25 | 0.75 | 0.40 | 0.47 |
| 37 | 3.08 | Cl 59% | 0.34 | 0.96 | 0.23 | 0.51 |
| 38 | 3.15 | Cl 64% | 0.70 | 0.99 | 1.09 | 0.93 |
| 39 | 3.20 | Cl 68% | 0.48 | 0.81 | 0.84 | 0.71 |
| 40 | 3.27 | Cl 70% | 0.99 | 0.71 | 0.86 | 0.85 |
| 41 | 3.31 | Cl 63% | 0.46 | 0.78 | 1.47 | 0.90 |
| 42 | 3.34 | Cl 64% | 0.39 | 0.76 | 0.82 | 0.65 |
| 43 | 3.35 | Cl 62% | 0.38 | 0.36 | 0.54 | 0.43 |
| 44 | 3.40 | Cl 63% | 0.51 | 0.62 | 0.55 | 0.56 |
| 45 | 3.45 | Ga 48% | 0.63 | 0.25 | 0.46 | 0.45 |
| 46 | 3.50 | Cl 64% | 0.70 | 1.18 | 0.95 | 0.94 |
| 47 | 3.56 | Cl 73% | 0.42 | 0.72 | 0.74 | 0.63 |
| 48 | 3.61 | Cl 56% | 0.67 | 0.69 | 0.69 | 0.69 |
| 49 | 3.68 | Cl 69% | 0.44 | 0.50 | 0.62 | 0.52 |
| 50 | 3.73 | Cl 65% | 0.53 | 0.14 | 0.51 | 0.39 |
| 51 | 3.82 | Cl 55% | 0.33 | 0.60 | 0.71 | 0.55 |
| 52 | 3.83 | Cl 61% | 0.44 | 0.59 | 0.94 | 0.65 |
| 53 | 3.91 | Cl 51% | 0.49 | 0.47 | 0.80 | 0.59 |
| 54 | 3.98 | Cl 54% | 0.36 | 0.46 | 0.95 | 0.59 |
| 55 | 4.00 | Cl 61% | 0.63 | 0.88 | 0.88 | 0.80 |
| 56 | 4.11 | Cl 61% | 0.29 | 0.50 | 0.78 | 0.52 |
| 57 | 4.20 | Cl 74% | 0.53 | 0.91 | 0.80 | 0.75 |
| 58 | 4.30 | Cl 69% | 0.45 | 0.79 | 1.09 | 0.78 |
| 59 | 4.32 | Cl 60% | 0.54 | 1.20 | 0.95 | 0.89 |
| 60 | 4.37 | Cl 70% | 0.41 | 0.81 | 1.19 | 0.80 |
| 61 | 4.54 | Cl 57% | 0.44 | 0.80 | 0.82 | 0.68 |
| 62 | 4.57 | Cl 58% | 0.20 | 0.40 | 0.69 | 0.43 |
| 63 | 4.63 | Cl 67% | 0.47 | 0.41 | 0.91 | 0.60 |
| 64 | 4.71 | Cl 57% | 0.49 | 0.68 | 0.64 | 0.60 |
| 65 | 4.85 | Cl 57% | 0.18 | 0.39 | 0.55 | 0.37 |
| 66 | 4.99 | Cl 62% | −0.06 | 0.21 | 0.69 | 0.28 |
| 67 | 5.10 | Cl 77% | 0.03 | 0.18 | 0.89 | 0.37 |
| 68 | 5.14 | Cl 73% | −0.03 | 0.57 | 0.52 | 0.35 |
| 69 | 5.26 | Cl 74% | 0.57 | 0.52 | 0.75 | 0.61 |
| 70 | 5.32 | Cl 55% | 0.41 | 0.63 | 1.20 | 0.75 |
| 71 | 5.42 | Cl 81% | 1.47 | 0.38 | 0.62 | 0.82 |
| 72 | 5.48 | Cl 80% | 0.47 | 1.12 | 0.79 | 0.79 |
| 73 | 5.66 | Cl 70% | 0.67 | 0.61 | 0.98 | 0.75 |
| 74 | 5.67 | Cl 74% | 0.14 | 0.54 | 0.71 | 0.46 |
| 75 | 5.75 | Cl 80% | 1.49 | 0.40 | 0.74 | 0.88 |
| 76 | 5.96 | Cl 67% | −0.02 | 0.31 | 0.64 | 0.31 |
| 77 | 6.07 | Cl 70% | 0.54 | 0.51 | 0.82 | 0.62 |
| 78 | 6.23 | Cl 68% | 0.80 | 0.42 | 1.05 | 0.76 |
| 79 | 6.38 | Cl 66% | 0.52 | 0.59 | 0.56 | 0.56 |
| 80 | 6.42 | Cl 52% | 1.04 | 0.42 | 0.36 | 0.61 |
| 81 | 6.54 | Cl 72% | 0.62 | 0.21 | 1.05 | 0.62 |
| 82 | 6.68 | Cl 81% | 0.28 | 0.76 | 0.55 | 0.53 |
| 83 | 6.75 | Cl 73% | 0.49 | 0.71 | 1.19 | 0.80 |
| 84 | 6.90 | Cl 54% | 0.45 | 0.35 | 0.56 | 0.45 |
| 85 | 7.00 | Cl 54% | 0.44 | 0.36 | 0.78 | 0.53 |
| 86 | 7.09 | Cl 61% | 0.34 | 0.52 | 1.06 | 0.64 |
| 87 | 7.14 | Cl 63% | 0.22 | 0.70 | 0.82 | 0.58 |
| 88 | 7.30 | Cl 79% | 0.33 | 1.13 | 0.87 | 0.78 |
| 89 | 7.43 | Cl 70% | 0.36 | 0.57 | 0.46 | 0.46 |
| 90 | 7.50 | Cl 72% | 0.65 | 1.22 | 1.70 | 1.19 |
| 91 | 7.90 | Cl 58% | −0.13 | 0.98 | 0.25 | 0.37 |
| 92 | 7.99 | Cl 72% | 0.47 | 0.97 | 0.52 | 0.65 |
| 93 | 8.08 | Cl 61% | 0.71 | 1.12 | 1.06 | 0.96 |
| 94 | 8.27 | Cl 70% | 0.89 | 0.48 | 0.22 | 0.53 |
| 95 | 8.35 | Cl 67% | 1.47 | 0.12 | 0.18 | 0.59 |
| 96 | 8.40 | Cl 61% | 0.16 | 1.48 | 0.42 | 0.69 |
| 97 | 8.57 | Cl 67% | 0.65 | 0.59 | 0.52 | 0.59 |
| 98 | 8.58 | Cl 61% | 0.54 | 0.98 | 0.44 | 0.65 |
| 99 | 8.74 | Cl 71% | 0.36 | 0.69 | 0.59 | 0.55 |
| 100 | 8.89 | Cl 70% | 0.72 | 0.35 | 0.29 | 0.45 |
| 101 | 9.01 | Cl 68% | 0.56 | 0.51 | 0.52 | 0.53 |
| 102 | 9.25 | Cl 69% | 0.42 | 0.59 | 0.51 | 0.51 |
| 103 | 9.46 | Cl 66% | 0.60 | 0.23 | 0.36 | 0.40 |
| 104 | 9.56 | Cl 69% | 0.49 | 0.79 | 0.88 | 0.72 |
| 105 | 9.65 | Cl 64% | 0.52 | 0.27 | 0.54 | 0.44 |
| 106 | 9.86 | Cl 52% | 0.46 | 0.21 | 0.40 | 0.35 |
| 107 | 10.09 | Cl 53% | 0.28 | 0.33 | 0.40 | 0.33 |
| 108 | 10.19 | Cl 48% | 0.37 | 0.50 | 0.60 | 0.49 |
| 109 | 10.35 | Co 51% | 0.37 | 0.51 | 1.32 | 0.73 |
| 110 | 10.47 | Cl 95% | 0.12 | 0.37 | 0.33 | 0.28 |
| 111 | 10.67 | Cl 48% | −0.08 | −0.02 | 0.32 | 0.07 |
| 112 | 10.78 | Cl 48% | 0.61 | 0.29 | 0.38 | 0.43 |
| 113 | 10.84 | Co 49% | 1.29 | 0.56 | 0.45 | 0.77 |
| 114 | 10.91 | Cl 48% | 0.55 | 0.77 | 0.33 | 0.55 |
| 115 | 11.00 | Co 39% | 0.64 | 0.19 | 0.50 | 0.44 |
| 116 | 11.44 | Cl 38% | 0.89 | 0.39 | 0.35 | 0.54 |
| 117 | 11.52 | Co 39% | 0.98 | 0.28 | 0.41 | 0.55 |
| 118 | 11.73 | Cl 42% | −0.08 | −0.18 | 0.28 | 0.01 |
| 119 | 11.96 | Cl 58% | −0.01 | −0.17 | −0.02 | −0.07 |
| 120 | 12.07 | Ga 42% | −0.14 | −0.51 | 0.10 | −0.18 |

Over the whole mesh, with the branches numbered by frequency at each wave vector:

| Branch | Range (THz) | Mean γ | Its standard deviation | Heat capacity at 300 K (k) | Mostly |
| --- | --- | --- | --- | --- | --- |
| 1 | 0.21 to 0.76 | 0.64 | 0.61 | 0.999 | Cl 54% |
| 2 | 0.26 to 0.93 | 0.70 | 0.58 | 0.999 | Cl 50% |
| 3 | 0.36 to 1.06 | 0.89 | 0.52 | 0.998 | Cl 52% |
| 4 | 0.77 to 1.12 | 0.68 | 0.54 | 0.998 | Cl 52% |
| 5 | 0.87 to 1.21 | 0.92 | 0.37 | 0.998 | Cl 53% |
| 6 | 1.03 to 1.28 | 0.85 | 0.42 | 0.997 | Cl 54% |
| 7 | 1.11 to 1.35 | 0.87 | 0.43 | 0.997 | Cl 53% |
| 8 | 1.21 to 1.40 | 0.98 | 0.38 | 0.996 | Cl 54% |
| 9 | 1.33 to 1.48 | 0.86 | 0.32 | 0.996 | Cl 53% |
| 10 | 1.39 to 1.57 | 0.90 | 0.31 | 0.995 | Cl 53% |
| 11 | 1.48 to 1.62 | 0.95 | 0.27 | 0.995 | Cl 49% |
| 12 | 1.57 to 1.69 | 0.82 | 0.29 | 0.994 | Cl 51% |
| 13 | 1.64 to 1.78 | 0.93 | 0.35 | 0.994 | Cl 52% |
| 14 | 1.70 to 1.86 | 0.98 | 0.29 | 0.993 | Cl 52% |
| 15 | 1.74 to 1.90 | 1.00 | 0.28 | 0.993 | Cl 51% |
| 16 | 1.79 to 1.95 | 1.04 | 0.29 | 0.993 | Cl 54% |
| 17 | 1.84 to 2.01 | 1.00 | 0.31 | 0.992 | Cl 54% |
| 18 | 1.90 to 2.06 | 1.02 | 0.31 | 0.992 | Cl 54% |
| 19 | 1.94 to 2.11 | 0.81 | 0.23 | 0.991 | Cl 53% |
| 20 | 2.02 to 2.16 | 0.73 | 0.20 | 0.991 | Cl 53% |
| 21 | 2.08 to 2.20 | 0.72 | 0.18 | 0.990 | Cl 52% |
| 22 | 2.15 to 2.26 | 0.73 | 0.17 | 0.990 | Cl 54% |
| 23 | 2.20 to 2.35 | 0.75 | 0.16 | 0.989 | Cl 57% |
| 24 | 2.25 to 2.42 | 0.79 | 0.20 | 0.988 | Cl 61% |
| 25 | 2.35 to 2.48 | 0.78 | 0.21 | 0.988 | Cl 62% |
| 26 | 2.42 to 2.51 | 0.83 | 0.20 | 0.987 | Cl 60% |
| 27 | 2.46 to 2.57 | 0.95 | 0.21 | 0.987 | Cl 58% |
| 28 | 2.51 to 2.61 | 0.96 | 0.19 | 0.986 | Cl 61% |
| 29 | 2.56 to 2.69 | 0.97 | 0.21 | 0.986 | Cl 62% |
| 30 | 2.62 to 2.74 | 0.90 | 0.18 | 0.985 | Cl 61% |
| 31 | 2.68 to 2.77 | 0.84 | 0.16 | 0.984 | Cl 63% |
| 32 | 2.71 to 2.81 | 0.84 | 0.16 | 0.984 | Cl 64% |
| 33 | 2.80 to 2.89 | 0.74 | 0.18 | 0.983 | Cl 63% |
| 34 | 2.84 to 2.94 | 0.71 | 0.16 | 0.982 | Cl 62% |
| 35 | 2.92 to 2.98 | 0.70 | 0.14 | 0.982 | Cl 61% |
| 36 | 2.96 to 3.05 | 0.69 | 0.14 | 0.981 | Cl 63% |
| 37 | 3.01 to 3.12 | 0.72 | 0.16 | 0.980 | Cl 63% |
| 38 | 3.04 to 3.16 | 0.80 | 0.16 | 0.979 | Cl 63% |
| 39 | 3.13 to 3.22 | 0.74 | 0.16 | 0.979 | Cl 64% |
| 40 | 3.17 to 3.28 | 0.66 | 0.13 | 0.978 | Cl 63% |
| 41 | 3.22 to 3.33 | 0.67 | 0.14 | 0.977 | Cl 61% |
| 42 | 3.28 to 3.37 | 0.65 | 0.13 | 0.977 | Cl 61% |
| 43 | 3.33 to 3.41 | 0.65 | 0.15 | 0.976 | Cl 63% |
| 44 | 3.39 to 3.48 | 0.65 | 0.16 | 0.975 | Cl 66% |
| 45 | 3.42 to 3.52 | 0.66 | 0.11 | 0.975 | Cl 64% |
| 46 | 3.47 to 3.59 | 0.67 | 0.11 | 0.974 | Cl 65% |
| 47 | 3.52 to 3.63 | 0.66 | 0.11 | 0.973 | Cl 63% |
| 48 | 3.58 to 3.72 | 0.62 | 0.12 | 0.972 | Cl 60% |
| 49 | 3.63 to 3.81 | 0.56 | 0.08 | 0.971 | Cl 62% |
| 50 | 3.70 to 3.87 | 0.57 | 0.08 | 0.970 | Cl 62% |
| 51 | 3.75 to 3.91 | 0.50 | 0.09 | 0.969 | Cl 54% |
| 52 | 3.81 to 3.98 | 0.60 | 0.13 | 0.968 | Cl 59% |
| 53 | 3.86 to 4.04 | 0.57 | 0.11 | 0.967 | Cl 57% |
| 54 | 3.90 to 4.14 | 0.61 | 0.13 | 0.966 | Cl 59% |
| 55 | 3.99 to 4.21 | 0.70 | 0.14 | 0.965 | Cl 62% |
| 56 | 4.02 to 4.28 | 0.70 | 0.15 | 0.964 | Cl 62% |
| 57 | 4.12 to 4.33 | 0.78 | 0.10 | 0.963 | Cl 65% |
| 58 | 4.25 to 4.37 | 0.75 | 0.15 | 0.961 | Cl 66% |
| 59 | 4.30 to 4.45 | 0.77 | 0.21 | 0.960 | Cl 69% |
| 60 | 4.37 to 4.52 | 0.66 | 0.11 | 0.959 | Cl 62% |
| 61 | 4.47 to 4.60 | 0.71 | 0.10 | 0.957 | Cl 64% |
| 62 | 4.54 to 4.69 | 0.65 | 0.10 | 0.956 | Cl 63% |
| 63 | 4.58 to 4.77 | 0.56 | 0.11 | 0.955 | Cl 63% |
| 64 | 4.70 to 4.83 | 0.56 | 0.09 | 0.953 | Cl 56% |
| 65 | 4.80 to 4.94 | 0.52 | 0.09 | 0.951 | Cl 57% |
| 66 | 4.91 to 5.08 | 0.45 | 0.10 | 0.949 | Cl 57% |
| 67 | 5.04 to 5.16 | 0.48 | 0.07 | 0.946 | Cl 70% |
| 68 | 5.08 to 5.19 | 0.44 | 0.07 | 0.945 | Cl 73% |
| 69 | 5.14 to 5.28 | 0.48 | 0.10 | 0.944 | Cl 66% |
| 70 | 5.22 to 5.41 | 0.63 | 0.13 | 0.942 | Cl 71% |
| 71 | 5.33 to 5.45 | 0.75 | 0.12 | 0.940 | Cl 75% |
| 72 | 5.43 to 5.57 | 0.75 | 0.11 | 0.938 | Cl 73% |
| 73 | 5.51 to 5.69 | 0.60 | 0.16 | 0.935 | Cl 67% |
| 74 | 5.57 to 5.72 | 0.74 | 0.18 | 0.934 | Cl 75% |
| 75 | 5.67 to 5.88 | 0.64 | 0.11 | 0.932 | Cl 67% |
| 76 | 5.73 to 5.98 | 0.43 | 0.08 | 0.930 | Cl 61% |
| 77 | 5.81 to 6.18 | 0.63 | 0.14 | 0.926 | Cl 64% |
| 78 | 6.10 to 6.30 | 0.72 | 0.10 | 0.922 | Cl 70% |
| 79 | 6.24 to 6.38 | 0.55 | 0.13 | 0.919 | Cl 67% |
| 80 | 6.30 to 6.55 | 0.59 | 0.09 | 0.917 | Cl 66% |
| 81 | 6.49 to 6.62 | 0.45 | 0.06 | 0.913 | Cl 73% |
| 82 | 6.60 to 6.74 | 0.46 | 0.09 | 0.911 | Cl 75% |
| 83 | 6.68 to 6.87 | 0.72 | 0.10 | 0.907 | Cl 63% |
| 84 | 6.82 to 6.95 | 0.78 | 0.18 | 0.905 | Cl 62% |
| 85 | 6.88 to 7.04 | 0.66 | 0.12 | 0.903 | Cl 62% |
| 86 | 6.95 to 7.12 | 0.63 | 0.13 | 0.901 | Cl 65% |
| 87 | 7.09 to 7.33 | 0.60 | 0.11 | 0.895 | Cl 68% |
| 88 | 7.28 to 7.39 | 0.76 | 0.12 | 0.892 | Cl 75% |
| 89 | 7.39 to 7.57 | 0.70 | 0.12 | 0.890 | Cl 72% |
| 90 | 7.51 to 7.89 | 0.63 | 0.17 | 0.881 | Cl 67% |
| 91 | 7.86 to 8.04 | 0.48 | 0.05 | 0.877 | Cl 61% |
| 92 | 7.98 to 8.10 | 0.64 | 0.03 | 0.873 | Cl 70% |
| 93 | 8.08 to 8.23 | 0.80 | 0.12 | 0.870 | Cl 66% |
| 94 | 8.22 to 8.38 | 0.58 | 0.04 | 0.865 | Cl 68% |
| 95 | 8.36 to 8.45 | 0.60 | 0.03 | 0.862 | Cl 67% |
| 96 | 8.40 to 8.53 | 0.61 | 0.03 | 0.860 | Cl 65% |
| 97 | 8.50 to 8.62 | 0.62 | 0.03 | 0.857 | Cl 66% |
| 98 | 8.55 to 8.68 | 0.59 | 0.03 | 0.856 | Cl 66% |
| 99 | 8.74 to 8.85 | 0.50 | 0.05 | 0.850 | Cl 71% |
| 100 | 8.81 to 8.98 | 0.51 | 0.05 | 0.847 | Cl 70% |
| 101 | 8.96 to 9.17 | 0.52 | 0.02 | 0.842 | Cl 67% |
| 102 | 9.06 to 9.28 | 0.49 | 0.03 | 0.838 | Cl 67% |
| 103 | 9.30 to 9.50 | 0.47 | 0.03 | 0.831 | Cl 64% |
| 104 | 9.53 to 9.69 | 0.56 | 0.07 | 0.825 | Cl 67% |
| 105 | 9.59 to 9.76 | 0.57 | 0.07 | 0.822 | Cl 67% |
| 106 | 9.81 to 9.90 | 0.31 | 0.04 | 0.816 | Cl 55% |
| 107 | 10.03 to 10.12 | 0.33 | 0.07 | 0.809 | Cl 55% |
| 108 | 10.17 to 10.21 | 0.49 | 0.07 | 0.805 | Cl 45% |
| 109 | 10.39 to 10.47 | 0.50 | 0.16 | 0.797 | Cl 58% |
| 110 | 10.47 to 10.54 | 0.42 | 0.10 | 0.795 | Cl 67% |
| 111 | 10.54 to 10.76 | 0.59 | 0.19 | 0.791 | Co 37% |
| 112 | 10.69 to 10.82 | 0.07 | 0.18 | 0.786 | Cl 50% |
| 113 | 10.79 to 10.92 | 0.49 | 0.08 | 0.783 | Cl 44% |
| 114 | 10.87 to 11.00 | 0.46 | 0.14 | 0.780 | Cl 45% |
| 115 | 10.92 to 11.39 | 0.68 | 0.10 | 0.771 | Co 44% |
| 116 | 11.45 to 11.60 | 0.47 | 0.09 | 0.760 | Cl 45% |
| 117 | 11.53 to 11.71 | 0.15 | 0.22 | 0.755 | Cl 43% |
| 118 | 11.68 to 11.92 | 0.18 | 0.17 | 0.749 | Cl 42% |
| 119 | 11.96 to 12.11 | 0.13 | 0.16 | 0.741 | Cl 42% |
| 120 | 12.08 to 12.49 | −0.07 | 0.09 | 0.732 | Ga 41% |

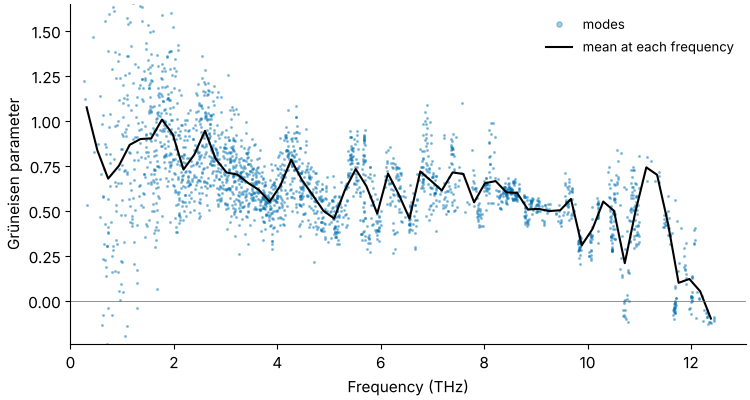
The volume Grüneisen parameters of 2,500 modes of F2 picked at random from the mesh, of which 15 lie outside the plot. A positive one softens as the crystal swells. Modes with a negative one hold 1.9% of the heat capacity at 300 K.

#### Expansion to first order

Warming at a fixed cell builds up a thermal pressure, positive in compression, whose slope with temperature is Σ c·γᵢ/V over the modes, where c is a mode's heat capacity. Letting the cell yield turns that into α = S·Σ c·γ/V. At 300 K, Cv = 2.7802 k per atom and V = 24.292 Å³ per atom, so Cv/V = 1.5801 MPa/K.

| Direction | γ, weighted by heat capacity | Thermal pressure's slope (MPa/K) | α (10⁻⁶/K) |
| --- | --- | --- | --- |
| xx | 0.531 | 0.839 | 12.84 |
| yy | 0.669 | 1.057 | 17.48 |
| zz | 0.795 | 1.256 | 21.53 |
| yz | −0.031 | −0.049 | −2.95 |
| xz | −0.040 | −0.064 | −18.18 |
| xy | 0.030 | 0.048 | 12.18 |

The first three add up to a volume coefficient of 51.9×10⁻⁶/K, and the shears are engineering strains. The tensor's principal values are 5.4, 17.3, 29.1×10⁻⁶/K. Zero-point motion alone swells the static cell by 0.59% in volume. The heat capacity at constant pressure adds T·V·α·C·α, which is 0.0307 k per atom at 300 K.

| T (K) | γ = αBV/Cv | α along a (10⁻⁶/K) | along b | along c | α volume | Volume over the static one (%) | Cp (J/(K mol of atoms)) |
| --- | --- | --- | --- | --- | --- | --- | --- |
| 30 | 0.870 | 2.97 | 0.89 | 6.50 | 12.35 | 0.602 | 4.206 |
| 40 | 0.836 | 4.09 | 2.26 | 9.20 | 17.90 | 0.617 | 6.345 |
| 50 | 0.808 | 5.09 | 3.59 | 11.42 | 22.66 | 0.638 | 8.316 |
| 75 | 0.759 | 7.15 | 6.39 | 15.34 | 31.67 | 0.706 | 12.392 |
| 100 | 0.728 | 8.70 | 8.42 | 17.78 | 37.81 | 0.794 | 15.433 |
| 125 | 0.708 | 9.85 | 9.83 | 19.37 | 42.05 | 0.894 | 17.670 |
| 150 | 0.694 | 10.71 | 10.80 | 20.44 | 45.02 | 1.003 | 19.304 |
| 200 | 0.678 | 11.81 | 11.98 | 21.73 | 48.66 | 1.238 | 21.406 |
| 250 | 0.670 | 12.44 | 12.60 | 22.43 | 50.66 | 1.487 | 22.618 |
| 300 | 0.664 | 12.82 | 12.97 | 22.85 | 51.85 | 1.743 | 23.371 |
| 350 | 0.661 | 13.07 | 13.21 | 23.11 | 52.61 | 2.004 | 23.873 |
| 400 | 0.659 | 13.24 | 13.36 | 23.29 | 53.12 | 2.269 | 24.228 |
| 450 | 0.658 | 13.36 | 13.47 | 23.41 | 53.48 | 2.535 | 24.493 |
| 500 | 0.657 | 13.44 | 13.55 | 23.50 | 53.74 | 2.804 | 24.699 |
| 600 | 0.655 | 13.56 | 13.65 | 23.62 | 54.09 | 3.343 | 25.005 |
| 700 | 0.654 | 13.63 | 13.72 | 23.69 | 54.30 | 3.885 | 25.230 |
| 800 | 0.654 | 13.68 | 13.76 | 23.74 | 54.44 | 4.428 | 25.410 |
| 900 | 0.653 | 13.71 | 13.79 | 23.77 | 54.53 | 4.973 | 25.564 |
| 1000 | 0.653 | 13.73 | 13.81 | 23.80 | 54.60 | 5.519 | 25.702 |

Under 30 K the mesh is too coarse for the few modes that count.

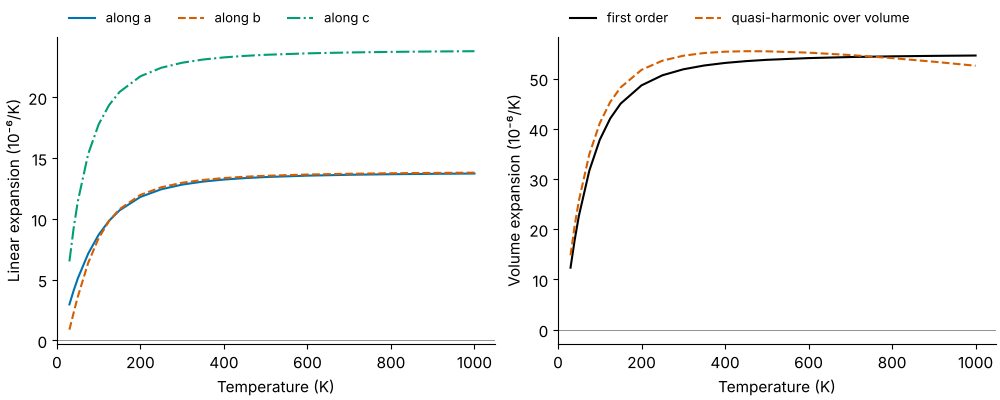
The coefficients of thermal expansion of F2, along the conventional cell's axes to first order (left) and of its volume (right). The quasi-harmonic curve ends where its least free energy leaves the volumes in the fit, or at 1,000 K.

#### The quasi-harmonic approximation over volume

At each of these volumes the cell's shape and the atoms were relaxed in the static potential, and the phonons were calculated again. Energies are in meV per atom, the static one being measured from the static minimum.

| Change (%) | Volume (Å³/atom) | Static energy | Static pressure (GPa) | Lowest mode (THz) | Mean (THz) | Phonons' free energy at 0 K | 300 K | 600 K | 900 K | In the fit |
| --- | --- | --- | --- | --- | --- | --- | --- | --- | --- | --- |
| −3.5 | 23.442 | 2.02 | 0.786 | 0.17 | 5.385 | 33.41 | −24.74 | −161.76 | −338.33 | no |
| −2.0 | 23.806 | 0.64 | 0.431 | 0.22 | 5.343 | 33.15 | −25.26 | −162.72 | −339.74 | yes |
| −1.0 | 24.049 | 0.16 | 0.209 | 0.21 | 5.312 | 32.96 | −25.77 | −163.71 | −341.21 | yes |
| 0.0 | 24.292 | 0.00 | 0.000 | 0.22 | 5.283 | 32.78 | −26.28 | −164.68 | −342.65 | yes |
| 1.0 | 24.535 | 0.15 | −0.196 | 0.21 | 5.253 | 32.59 | −26.91 | −165.88 | −344.45 | yes |
| 2.0 | 24.778 | 0.59 | −0.379 | 0.21 | 5.225 | 32.41 | −27.45 | −166.92 | −346.00 | yes |
| 3.5 | 25.142 | 1.74 | −0.633 | 0.21 | 5.185 | 32.16 | −28.23 | −168.43 | −348.23 | yes |
| 5.0 | 25.506 | 3.45 | −0.864 | 0.20 | 5.146 | 31.92 | −28.99 | −169.89 | −350.41 | yes |
| 7.0 | 25.992 | 6.50 | −1.140 | 0.20 | 5.096 | 31.62 | −30.02 | −171.88 | −353.38 | yes |
| 9.5 | 26.600 | 11.40 | −1.442 | 0.19 | 5.043 | 31.29 | −30.92 | −173.60 | −355.94 | yes |

Modes that are imaginary or under 0.1 THz are left out of the sums, and take their entropy with them. So the fit uses the longest run of volumes round the static one in which a real lowest mode keeps a third of its frequency, the share that is left out changes by under 0.05%, the cell relaxed, and the results lie on smooth curves.

The static energy is fitted by a third-order Birch–Murnaghan curve, which gives the calculated pressures within 0.01 GPa, and the phonons' free energy by a parabola, which misses it at 300 K by at most 0.107 meV per atom. Their sum F is least at the equilibrium volume. There B = V·∂²F/∂V², α = (∂s/∂V)/B with s the entropy, and Cp = Cv + T·V·B·α².

| T (K) | Volume (Å³/atom) | B (GPa) | α volume (10⁻⁶/K) | The same to first order | Cp (J/(K mol of atoms)) |
| --- | --- | --- | --- | --- | --- |
| 0 | 24.4374 | 19.9 | 0.0 | 0.0 | 0.000 |
| 50 | 24.4521 | 19.9 | 25.7 | 22.7 | 8.367 |
| 75 | 24.4702 | 19.9 | 34.9 | 31.7 | 12.444 |
| 100 | 24.4940 | 19.8 | 41.1 | 37.8 | 15.486 |
| 125 | 24.5205 | 19.8 | 45.3 | 42.1 | 17.722 |
| 150 | 24.5491 | 19.7 | 48.3 | 45.0 | 19.355 |
| 200 | 24.6106 | 19.6 | 51.7 | 48.7 | 21.450 |
| 250 | 24.6763 | 19.5 | 53.6 | 50.7 | 22.656 |
| 300 | 24.7426 | 19.4 | 54.6 | 51.9 | 23.404 |
| 350 | 24.8110 | 19.3 | 55.1 | 52.6 | 23.900 |
| 400 | 24.8795 | 19.2 | 55.4 | 53.1 | 24.248 |
| 450 | 24.9486 | 19.1 | 55.5 | 53.5 | 24.506 |
| 500 | 25.0178 | 19.1 | 55.4 | 53.7 | 24.704 |
| 600 | 25.1567 | 18.9 | 55.2 | 54.1 | 24.991 |
| 700 | 25.2950 | 18.8 | 54.7 | 54.3 | 25.192 |
| 800 | 25.4333 | 18.7 | 54.1 | 54.4 | 25.344 |
| 900 | 25.5702 | 18.6 | 53.4 | 54.5 | 25.465 |
| 1000 | 25.7057 | 18.5 | 52.6 | 54.6 | 25.564 |

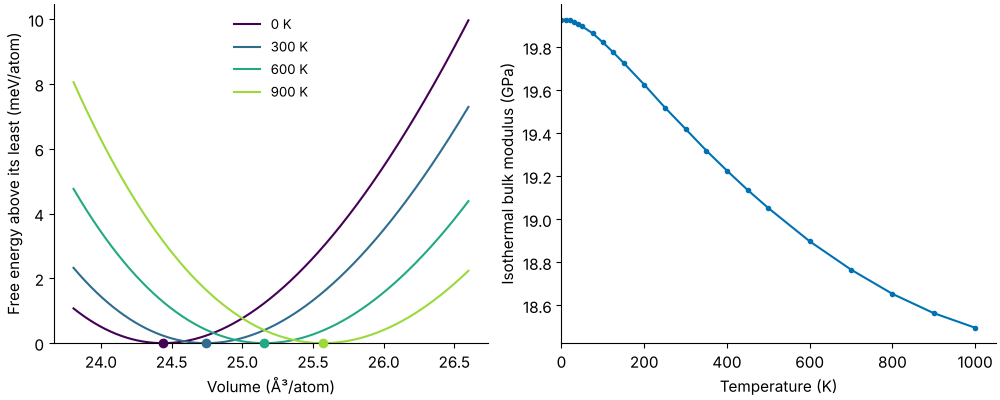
The fitted quasi-harmonic free energy of F2 against volume, each curve measured from its own lowest value, with a dot on each minimum that lies inside the range (left). The bulk modulus is the curvature at the minimum (right).

#### Error bars

The first-order calculation was repeated with a supercell of 720 atoms, a mesh of 8×6×4 and strains of ±1.0%. Its lowest mode is 0.24 THz. At 300 K the two runs give the following.

| Run | α along a (10⁻⁶/K) | along b | along c | α volume | γ = αBV/Cv | Static B (GPa) | Cp (J/(K mol of atoms)) | Entropy (J/(K mol of atoms)) |
| --- | --- | --- | --- | --- | --- | --- | --- | --- |
| Main | 12.82 | 12.97 | 22.85 | 51.85 | 0.66 | 20.25 | 23.37 | 35.35 |
| Repeated | 13.42 | 11.19 | 25.05 | 54.86 | 0.70 | 20.22 | 23.42 | 35.35 |

The fit over volume was repeated without an outer volume.

| Fit | B (GPa) | α volume (10⁻⁶/K) |
| --- | --- | --- |
| All volumes | 19.42 | 54.56 |
| Without the smallest | 19.65 | 55.36 |
| Without the largest | 18.70 | 56.72 |

| Value | Source | Arithmetic | Change |
| --- | --- | --- | --- |
| Volume expansion, first order (10⁻⁶/K) | supercell, mesh and strain | 54.86 − 51.85 | 3.01 |
| Volume expansion, first order (10⁻⁶/K) | the two theories | 54.56 − 51.85 | 2.71 |
| Volume expansion, quasi-harmonic over volume (10⁻⁶/K) | the two theories | 51.85 − 54.56 | −2.71 |
| Volume expansion, quasi-harmonic over volume (10⁻⁶/K) | the fit's range | 56.72 − 54.56 | 2.16 |
| Grüneisen parameter, αBV/Cv | supercell, mesh and strain | 0.70 − 0.66 | 0.04 |
| Grüneisen parameter, αBV/Cv | the two theories | 2.71 × 0.0128, which is BV/Cv in 10⁶ K | 0.03 |
| Cp (J/(K mol of atoms)) | supercell, mesh and strain | 23.42 − 23.37 | 0.05 |
| Cp (J/(K mol of atoms)) | the expansion's bar | 2 × 4.05/51.85 × 0.26, which is Cp − Cv | 0.04 |
| Vibrational entropy (J/(K mol of atoms)) | supercell, mesh and strain | 35.35 − 35.35 | 0.00 |
| Static bulk modulus (GPa) | supercell, mesh and strain | 20.22 − 20.25 | −0.03 |
| Bulk modulus, quasi-harmonic over volume (GPa) | the fit's range | 18.70 − 19.42 | −0.72 |

A value's bar is the root of the sum of the squares of its changes, and at least one in the last place that is printed.

### The polymorph's values

| At 300 K | Value | Error bar | The bar covers |
| --- | --- | --- | --- |
| Volume expansion, first order (10⁻⁶/K) | 51.9 | ±4.1 | supercell, mesh and strain; the two theories |
| Volume expansion, quasi-harmonic over volume (10⁻⁶/K) | 54.6 | ±3.5 | the two theories; the fit's range |
| Grüneisen parameter, αBV/Cv | 0.66 | ±0.05 | supercell, mesh and strain; the two theories |
| Cp (J/(K mol of atoms)) | 23.37 | ±0.06 | supercell, mesh and strain; the expansion's bar |
| Vibrational entropy (J/(K mol of atoms)) | 35.35 | ±0.01 | supercell, mesh and strain |
| Static bulk modulus (GPa) | 20.2 | ±0.1 | supercell, mesh and strain |
| Bulk modulus, quasi-harmonic over volume (GPa) | 19.4 | ±0.7 | the fit's range |
| Cp (J/(g K)) | 0.486 | ±0.001 | supercell, mesh and strain; the expansion's bar |
| Debye temperature of the hot limit, from the mean square frequency (K) | 381 | not calculated | nothing |

The linear expansion of F2 at 300 K, to first order and in 10⁻⁶/K, is:

| Run | Along a | Along b | Along c | Least principal value | Middle | Greatest |
| --- | --- | --- | --- | --- | --- | --- |
| Main | 12.8 | 13.0 | 22.8 | 5.4 | 17.3 | 29.1 |
| Repeated with other settings | 13.4 | 11.2 | 25.1 | −0.4 | 18.8 | 36.5 |

As a test, six supercells were drawn from the harmonic phonons' own distribution of displacements, with zero-point motion. This is the rms force that the harmonic constants miss in them, as a share of the whole, at the first of 100, 300 and 600 K where it passes 40%. The test's supercell is smaller than the phonons', and has harmonic constants of its own. A large share need not shift an element's mean frequency much.

| T (K) | All atoms of F2 | Cl | Co | Ga |
| --- | --- | --- | --- | --- |
| 600 | 43% | 46% | 34% | 43% |

No bar covers anharmonicity beyond the quasi-harmonic level or the functional's error. The potential has no spins, so magnetic order, its heat capacity and its coupling to the lattice are left out. In F2 43% of the rms force at 600 K isn't harmonic, so its values at that temperature and above are rough. No separate long-range electric term is added to the phonons, so the splitting of longitudinal from transverse optical modes is missing at Γ and rough near it. Values above room temperature assume that the phase survives.

The route over volume fits a parabola to the phonons' free energy and entropy. On the same volumes, other polynomials give:

| T (K) | Fit | Volume expansion (10⁻⁶/K) | Bulk modulus (GPa) |
| --- | --- | --- | --- |
| 300 | Parabola, as above | 54.6 | 19.4 |
| 300 | Cubic | 59.6 | 18.5 |
| 300 | Quartic | 59.3 | 18.3 |

So these quasi-harmonic values hang on the fit's order, which no bar covers. The higher orders also follow the noise more, so they don't replace the parabola's.

Further known sources of error: the form of the fit or interpolation.

## Thermal conductivity of the lattice of polymorph F2

The phonons here are calculated in the learned interatomic potential that was used for the structure search.

Phonons carry heat in two ways. Each mode travels as a particle until it is scattered, which gives κ = Σ c·v·v·τ/V from its heat capacity c, group velocity v and lifetime τ. Where branches lie closer together than their widths, heat also passes between them like a wave. That second part, the coherence, comes from the terms of the Green–Kubo formula that join two different branches at one wave vector, each weighted by a Lorentzian of their difference in frequency with the sum of their widths. It is negligible in simple crystals, but its share grows with temperature, and it can dominate in large or soft cells. Both need the modes' widths, and so the cubic part of the energy.

Polymorph F2's values are those of ordering F2-1 (P1, 40 atoms) alone. It stands for 100% of the weight at 300 K, which is its own and that of any other orderings that weren't calculated and are assigned to it. It is periodic, so disorder among the sites isn't included.

### Polymorph F2

The structure (40 atoms in the primitive cell) is at rest in the potential, and its harmonic constants come from a supercell of 1840 atoms.

#### How anharmonic it is

Six supercells were drawn at each temperature from the harmonic phonons' own distribution of displacements, with zero-point motion and without modes under 0.3 THz. The measure is the rms of the force that the harmonic constants miss, over the rms of the whole force. The test's supercell is smaller than the phonons', and has harmonic constants of its own. Perturbation theory is taken here to be rough where that passes 0.4.

| T (K) | All atoms | Cl | Co | Ga |
| --- | --- | --- | --- | --- |
| 100 | 0.194 | 0.212 | 0.148 | 0.196 |
| 300 | 0.318 | 0.347 | 0.258 | 0.308 |
| 600 | 0.427 | 0.461 | 0.340 | 0.426 |

#### Third-order force constants

Each atom of the primitive cell was moved by ±0.03 Å along each axis, together with each atom within 6.52 Å of it, in a supercell of 120 atoms. That took 68,760 supercells. From the force F on a third atom, Φ = −[F(+,+) − F(+,−) − F(−,+) + F(−,−)]/(4h²), where h is the step. The constants were kept for the 48,490 ordered sets of three atoms, the first in the primitive cell, that all lie within that range of one another. They should not depend on the order of the three, and averaging over the orders changed them by 0.86%. They should also sum to zero over any one atom, since moving the whole crystal costs nothing. The cut-off breaks that rule slightly, and restoring it changed them by 0.74%.

#### Widths

A mode decays into two others, or merges with one, at a rate given by the golden rule, and its width is that rate over 2π. The sum runs over a mesh of 126 wave vectors, of which 64 are distinct, with tetrahedra for the conservation of energy. Natural isotopes add a width that doesn't depend on temperature. Widths here are full widths in THz, and a lifetime is τ = 1/(2π × width). These are the optical modes at Γ. The rule fails for a mode that is wider than its frequency, and overstates the isotopes' width in a flat branch. No separate long-range electric term is added to the phonons, so the splitting of longitudinal from transverse optical modes is missing at Γ and rough near it.

| Mode | THz | Width at 100 K | 300 K | 600 K | From isotopes | Lifetime at 300 K (ps) |
| --- | --- | --- | --- | --- | --- | --- |
| 4 | 0.86 | 0.0187 | 0.0626 | 0.1268 | 0.0000 | 2.54 |
| 5 | 0.97 | 0.0131 | 0.0441 | 0.0895 | 0.0001 | 3.60 |
| 6 | 1.08 | 0.0257 | 0.0846 | 0.1711 | 0.0001 | 1.88 |
| 7 | 1.11 | 0.0165 | 0.0554 | 0.1122 | 0.0001 | 2.87 |
| 8 | 1.30 | 0.0304 | 0.1010 | 0.2044 | 0.0002 | 1.57 |
| 9 | 1.35 | 0.0225 | 0.0758 | 0.1538 | 0.0003 | 2.09 |
| 10 | 1.39 | 0.0253 | 0.0853 | 0.1728 | 0.0002 | 1.86 |
| 11 | 1.55 | 0.0221 | 0.0809 | 0.1657 | 0.0005 | 1.96 |
| 12 | 1.55 | 0.0262 | 0.0966 | 0.1982 | 0.0005 | 1.64 |
| 13 | 1.70 | 0.0230 | 0.0828 | 0.1694 | 0.0003 | 1.92 |
| 14 | 1.77 | 0.0259 | 0.0867 | 0.1757 | 0.0007 | 1.82 |
| 15 | 1.86 | 0.0251 | 0.0854 | 0.1733 | 0.0006 | 1.85 |
| 16 | 1.87 | 0.0225 | 0.0789 | 0.1607 | 0.0005 | 2.01 |
| 17 | 1.95 | 0.0538 | 0.1754 | 0.3541 | 0.0008 | 0.903 |
| 18 | 2.00 | 0.0301 | 0.1037 | 0.2108 | 0.0004 | 1.53 |
| 19 | 2.02 | 0.0280 | 0.0941 | 0.1908 | 0.0007 | 1.68 |
| 20 | 2.05 | 0.0322 | 0.1120 | 0.2282 | 0.0004 | 1.42 |
| 21 | 2.13 | 0.0279 | 0.0949 | 0.1926 | 0.0007 | 1.66 |
| 22 | 2.20 | 0.0398 | 0.1310 | 0.2650 | 0.0008 | 1.21 |
| 23 | 2.28 | 0.0315 | 0.1066 | 0.2163 | 0.0009 | 1.48 |
| 24 | 2.29 | 0.0399 | 0.1310 | 0.2648 | 0.0009 | 1.21 |
| 25 | 2.36 | 0.0254 | 0.0855 | 0.1736 | 0.0007 | 1.85 |
| 26 | 2.43 | 0.0415 | 0.1344 | 0.2712 | 0.0009 | 1.18 |
| 27 | 2.53 | 0.0462 | 0.1531 | 0.3098 | 0.0015 | 1.03 |
| 28 | 2.56 | 0.0301 | 0.0987 | 0.1996 | 0.0008 | 1.60 |
| 29 | 2.62 | 0.0387 | 0.1280 | 0.2593 | 0.0012 | 1.23 |
| 30 | 2.67 | 0.0488 | 0.1659 | 0.3371 | 0.0016 | 0.950 |
| 31 | 2.73 | 0.0371 | 0.1228 | 0.2485 | 0.0026 | 1.27 |
| 32 | 2.76 | 0.0400 | 0.1322 | 0.2678 | 0.0045 | 1.16 |
| 33 | 2.78 | 0.0337 | 0.1171 | 0.2388 | 0.0016 | 1.34 |
| 34 | 2.84 | 0.0488 | 0.1625 | 0.3291 | 0.0021 | 0.967 |
| 35 | 2.96 | 0.0335 | 0.1119 | 0.2268 | 0.0022 | 1.40 |
| 36 | 3.00 | 0.0320 | 0.1091 | 0.2218 | 0.0015 | 1.44 |
| 37 | 3.08 | 0.0299 | 0.0987 | 0.1999 | 0.0034 | 1.56 |
| 38 | 3.15 | 0.0515 | 0.1675 | 0.3385 | 0.0015 | 0.942 |
| 39 | 3.20 | 0.0616 | 0.2039 | 0.4130 | 0.0027 | 0.771 |
| 40 | 3.27 | 0.0376 | 0.1228 | 0.2484 | 0.0024 | 1.27 |
| 41 | 3.31 | 0.0778 | 0.2534 | 0.5117 | 0.0019 | 0.624 |
| 42 | 3.34 | 0.0442 | 0.1426 | 0.2879 | 0.0020 | 1.10 |
| 43 | 3.35 | 0.0477 | 0.1539 | 0.3107 | 0.0013 | 1.03 |
| 44 | 3.40 | 0.0393 | 0.1289 | 0.2609 | 0.0013 | 1.22 |
| 45 | 3.45 | 0.0340 | 0.1157 | 0.2355 | 0.0018 | 1.35 |
| 46 | 3.50 | 0.0545 | 0.1727 | 0.3480 | 0.0028 | 0.907 |
| 47 | 3.56 | 0.0582 | 0.1855 | 0.3743 | 0.0044 | 0.838 |
| 48 | 3.61 | 0.0553 | 0.1761 | 0.3550 | 0.0022 | 0.892 |
| 49 | 3.68 | 0.0399 | 0.1291 | 0.2608 | 0.0023 | 1.21 |
| 50 | 3.73 | 0.0663 | 0.2015 | 0.4042 | 0.0041 | 0.774 |
| 51 | 3.82 | 0.0396 | 0.1269 | 0.2562 | 0.0032 | 1.22 |
| 52 | 3.83 | 0.0414 | 0.1348 | 0.2728 | 0.0016 | 1.17 |
| 53 | 3.91 | 0.0580 | 0.1785 | 0.3587 | 0.0023 | 0.880 |
| 54 | 3.98 | 0.0379 | 0.1218 | 0.2462 | 0.0043 | 1.26 |
| 55 | 4.00 | 0.0671 | 0.2123 | 0.4279 | 0.0034 | 0.738 |
| 56 | 4.11 | 0.0471 | 0.1486 | 0.2995 | 0.0021 | 1.06 |
| 57 | 4.20 | 0.1040 | 0.3075 | 0.6149 | 0.0056 | 0.508 |
| 58 | 4.30 | 0.0799 | 0.2402 | 0.4813 | 0.0060 | 0.647 |
| 59 | 4.32 | 0.0771 | 0.2363 | 0.4747 | 0.0017 | 0.669 |
| 60 | 4.37 | 0.0487 | 0.1587 | 0.3212 | 0.0050 | 0.973 |
| 61 | 4.54 | 0.0910 | 0.2763 | 0.5546 | 0.0057 | 0.564 |
| 62 | 4.57 | 0.0628 | 0.1959 | 0.3943 | 0.0073 | 0.783 |
| 63 | 4.63 | 0.0628 | 0.1954 | 0.3933 | 0.0085 | 0.781 |
| 64 | 4.71 | 0.0758 | 0.2432 | 0.4919 | 0.0012 | 0.651 |
| 65 | 4.85 | 0.0796 | 0.2377 | 0.4762 | 0.0050 | 0.656 |
| 66 | 4.99 | 0.0789 | 0.2477 | 0.4991 | 0.0038 | 0.633 |
| 67 | 5.10 | 0.1821 | 0.5155 | 1.0258 | 0.0526 | 0.280 |
| 68 | 5.14 | 0.0999 | 0.3040 | 0.6102 | 0.0204 | 0.491 |
| 69 | 5.26 | 0.0827 | 0.2608 | 0.5263 | 0.0030 | 0.603 |
| 70 | 5.32 | 0.0529 | 0.1746 | 0.3543 | 0.0028 | 0.897 |
| 71 | 5.42 | 0.0902 | 0.3092 | 0.6307 | 0.0998 | 0.389 |
| 72 | 5.48 | 0.0882 | 0.2935 | 0.5956 | 0.0094 | 0.525 |
| 73 | 5.66 | 0.0694 | 0.2244 | 0.4540 | 0.0329 | 0.619 |
| 74 | 5.67 | 0.0923 | 0.2872 | 0.5785 | 0.0080 | 0.539 |
| 75 | 5.75 | 0.0741 | 0.2438 | 0.4944 | 0.0180 | 0.608 |
| 76 | 5.96 | 0.1051 | 0.3110 | 0.6230 | 0.0106 | 0.495 |
| 77 | 6.07 | 0.1149 | 0.3763 | 0.7622 | 0.0035 | 0.419 |
| 78 | 6.23 | 0.1095 | 0.3722 | 0.7568 | 0.0152 | 0.411 |
| 79 | 6.38 | 0.1100 | 0.3445 | 0.6945 | 0.0167 | 0.441 |
| 80 | 6.42 | 0.1215 | 0.4106 | 0.8340 | 0.0166 | 0.373 |
| 81 | 6.54 | 0.1467 | 0.4403 | 0.8829 | 0.0177 | 0.348 |
| 82 | 6.68 | 0.1086 | 0.3251 | 0.6517 | 0.0131 | 0.471 |
| 83 | 6.75 | 0.1031 | 0.3241 | 0.6531 | 0.0071 | 0.481 |
| 84 | 6.90 | 0.0833 | 0.2524 | 0.5069 | 0.0130 | 0.600 |
| 85 | 7.00 | 0.1026 | 0.2953 | 0.5893 | 0.0096 | 0.522 |
| 86 | 7.09 | 0.1012 | 0.3011 | 0.6032 | 0.0129 | 0.507 |
| 87 | 7.14 | 0.0932 | 0.2713 | 0.5422 | 0.0016 | 0.583 |
| 88 | 7.30 | 0.1000 | 0.2819 | 0.5612 | 0.0224 | 0.523 |
| 89 | 7.43 | 0.1055 | 0.2923 | 0.5806 | 0.0310 | 0.492 |
| 90 | 7.50 | 0.1514 | 0.4219 | 0.8382 | 0.0082 | 0.370 |
| 91 | 7.90 | 0.1247 | 0.3274 | 0.6457 | 0.0542 | 0.417 |
| 92 | 7.99 | 0.1483 | 0.3993 | 0.7903 | 0.0248 | 0.375 |
| 93 | 8.08 | 0.1530 | 0.4089 | 0.8083 | 0.0537 | 0.344 |
| 94 | 8.27 | 0.1712 | 0.4574 | 0.9046 | 0.0242 | 0.330 |
| 95 | 8.35 | 0.3194 | 0.8496 | 1.6774 | 0.0131 | 0.184 |
| 96 | 8.40 | 0.0685 | 0.1889 | 0.3751 | 0.0234 | 0.750 |
| 97 | 8.57 | 0.0827 | 0.2242 | 0.4442 | 0.0653 | 0.550 |
| 98 | 8.58 | 0.1198 | 0.3137 | 0.6186 | 0.0424 | 0.447 |
| 99 | 8.74 | 0.1480 | 0.3765 | 0.7396 | 0.0000 | 0.423 |
| 100 | 8.89 | 0.1179 | 0.2966 | 0.5819 | 0.0517 | 0.457 |
| 101 | 9.01 | 0.1504 | 0.3771 | 0.7393 | 0.0379 | 0.383 |
| 102 | 9.25 | 0.0967 | 0.2424 | 0.4752 | 0.0651 | 0.518 |
| 103 | 9.46 | 0.1165 | 0.2860 | 0.5591 | 0.0257 | 0.511 |
| 104 | 9.56 | 0.0777 | 0.1982 | 0.3895 | 0.0749 | 0.583 |
| 105 | 9.65 | 0.1039 | 0.2547 | 0.4980 | 0.0456 | 0.530 |
| 106 | 9.86 | 0.0998 | 0.2478 | 0.4854 | 0.0564 | 0.523 |
| 107 | 10.09 | 0.0871 | 0.2142 | 0.4189 | 0.0351 | 0.638 |
| 108 | 10.19 | 0.0971 | 0.2363 | 0.4613 | 0.1237 | 0.442 |
| 109 | 10.35 | 0.0750 | 0.1901 | 0.3732 | 0.0000 | 0.837 |
| 110 | 10.47 | 0.0288 | 0.0756 | 0.1492 | 0.0726 | 1.07 |
| 111 | 10.67 | 0.0592 | 0.1645 | 0.3270 | 0.0255 | 0.838 |
| 112 | 10.78 | 0.0945 | 0.2489 | 0.4913 | 0.0619 | 0.512 |
| 113 | 10.84 | 0.0814 | 0.1957 | 0.3809 | 0.0242 | 0.724 |
| 114 | 10.91 | 0.1051 | 0.2684 | 0.5275 | 0.0402 | 0.516 |
| 115 | 11.00 | 0.0759 | 0.1911 | 0.3746 | 0.0091 | 0.795 |
| 116 | 11.44 | 0.0654 | 0.1604 | 0.3130 | 0.0006 | 0.989 |
| 117 | 11.52 | 0.0871 | 0.2101 | 0.4088 | 0.0383 | 0.641 |
| 118 | 11.73 | 0.0709 | 0.1736 | 0.3385 | 0.0392 | 0.748 |
| 119 | 11.96 | 0.0972 | 0.2490 | 0.4880 | 0.0000 | 0.639 |
| 120 | 12.07 | 0.0454 | 0.1129 | 0.2203 | 0.0172 | 1.22 |

Over the whole mesh at 300 K, with the branches numbered by frequency and the means weighted by heat capacity:

| Branch | Mean THz | Heat capacity (kJ/(m³ K)) | Mean speed (km/s) | Mean width (THz) | Particle conductivity (mW/(m K)) |
| --- | --- | --- | --- | --- | --- |
| 1 | 0.62 | 14.1 | 0.693 | 0.0442 | 38.0 |
| 2 | 0.74 | 14.1 | 0.900 | 0.0375 | 54.4 |
| 3 | 0.87 | 14.1 | 0.809 | 0.0431 | 23.6 |
| 4 | 0.99 | 14.2 | 0.575 | 0.0503 | 8.6 |
| 5 | 1.08 | 14.2 | 0.587 | 0.0520 | 7.4 |
| 6 | 1.17 | 14.2 | 0.487 | 0.0577 | 4.5 |
| 7 | 1.26 | 14.2 | 0.454 | 0.0614 | 3.7 |
| 8 | 1.34 | 14.2 | 0.367 | 0.0702 | 2.0 |
| 9 | 1.42 | 14.1 | 0.336 | 0.0760 | 1.4 |
| 10 | 1.48 | 14.1 | 0.325 | 0.0809 | 1.3 |
| 11 | 1.56 | 14.1 | 0.299 | 0.0820 | 1.1 |
| 12 | 1.63 | 14.1 | 0.272 | 0.0842 | 0.8 |
| 13 | 1.69 | 14.1 | 0.342 | 0.0884 | 1.3 |
| 14 | 1.76 | 14.1 | 0.324 | 0.0929 | 1.2 |
| 15 | 1.82 | 14.1 | 0.297 | 0.0931 | 0.9 |
| 16 | 1.86 | 14.1 | 0.335 | 0.0982 | 1.1 |
| 17 | 1.93 | 14.1 | 0.322 | 0.1011 | 0.9 |
| 18 | 1.98 | 14.1 | 0.288 | 0.1174 | 0.6 |
| 19 | 2.04 | 14.1 | 0.287 | 0.1058 | 0.7 |
| 20 | 2.10 | 14.1 | 0.265 | 0.1117 | 0.5 |
| 21 | 2.15 | 14.1 | 0.268 | 0.1107 | 0.6 |
| 22 | 2.21 | 14.1 | 0.300 | 0.1118 | 0.8 |
| 23 | 2.27 | 14.1 | 0.302 | 0.1149 | 0.7 |
| 24 | 2.34 | 14.0 | 0.368 | 0.1175 | 1.0 |
| 25 | 2.41 | 14.0 | 0.276 | 0.1267 | 0.5 |
| 26 | 2.46 | 14.0 | 0.242 | 0.1344 | 0.4 |
| 27 | 2.51 | 14.0 | 0.221 | 0.1482 | 0.3 |
| 28 | 2.56 | 14.0 | 0.273 | 0.1491 | 0.4 |
| 29 | 2.61 | 14.0 | 0.254 | 0.1480 | 0.4 |
| 30 | 2.68 | 14.0 | 0.246 | 0.1428 | 0.4 |
| 31 | 2.72 | 14.0 | 0.252 | 0.1315 | 0.5 |
| 32 | 2.77 | 14.0 | 0.227 | 0.1288 | 0.4 |
| 33 | 2.84 | 14.0 | 0.220 | 0.1250 | 0.4 |
| 34 | 2.90 | 14.0 | 0.247 | 0.1217 | 0.4 |
| 35 | 2.95 | 13.9 | 0.193 | 0.1228 | 0.3 |
| 36 | 3.01 | 13.9 | 0.206 | 0.1319 | 0.3 |
| 37 | 3.07 | 13.9 | 0.233 | 0.1368 | 0.4 |
| 38 | 3.12 | 13.9 | 0.228 | 0.1574 | 0.3 |
| 39 | 3.17 | 13.9 | 0.227 | 0.1597 | 0.3 |
| 40 | 3.22 | 13.9 | 0.268 | 0.1486 | 0.4 |
| 41 | 3.28 | 13.9 | 0.237 | 0.1630 | 0.3 |
| 42 | 3.32 | 13.9 | 0.199 | 0.1576 | 0.2 |
| 43 | 3.37 | 13.9 | 0.217 | 0.1565 | 0.3 |
| 44 | 3.43 | 13.9 | 0.234 | 0.1550 | 0.3 |
| 45 | 3.48 | 13.8 | 0.221 | 0.1498 | 0.3 |
| 46 | 3.53 | 13.8 | 0.212 | 0.1500 | 0.3 |
| 47 | 3.58 | 13.8 | 0.253 | 0.1474 | 0.4 |
| 48 | 3.64 | 13.8 | 0.253 | 0.1497 | 0.4 |
| 49 | 3.72 | 13.8 | 0.263 | 0.1506 | 0.4 |
| 50 | 3.78 | 13.8 | 0.264 | 0.1610 | 0.4 |
| 51 | 3.83 | 13.8 | 0.298 | 0.1592 | 0.6 |
| 52 | 3.89 | 13.8 | 0.292 | 0.1765 | 0.5 |
| 53 | 3.95 | 13.7 | 0.281 | 0.1895 | 0.4 |
| 54 | 4.02 | 13.7 | 0.283 | 0.1833 | 0.4 |
| 55 | 4.09 | 13.7 | 0.377 | 0.1812 | 0.7 |
| 56 | 4.16 | 13.7 | 0.352 | 0.1956 | 0.6 |
| 57 | 4.23 | 13.7 | 0.303 | 0.2104 | 0.4 |
| 58 | 4.30 | 13.7 | 0.191 | 0.2392 | 0.2 |
| 59 | 4.37 | 13.6 | 0.306 | 0.2353 | 0.5 |
| 60 | 4.44 | 13.6 | 0.289 | 0.2057 | 0.4 |
| 61 | 4.53 | 13.6 | 0.218 | 0.2271 | 0.2 |
| 62 | 4.60 | 13.6 | 0.271 | 0.2094 | 0.3 |
| 63 | 4.66 | 13.6 | 0.339 | 0.2069 | 0.6 |
| 64 | 4.76 | 13.5 | 0.291 | 0.2066 | 0.4 |
| 65 | 4.86 | 13.5 | 0.287 | 0.2325 | 0.3 |
| 66 | 4.97 | 13.5 | 0.273 | 0.2371 | 0.3 |
| 67 | 5.10 | 13.4 | 0.203 | 0.3728 | 0.1 |
| 68 | 5.14 | 13.4 | 0.172 | 0.4228 | 0.1 |
| 69 | 5.21 | 13.4 | 0.251 | 0.2748 | 0.2 |
| 70 | 5.33 | 13.4 | 0.451 | 0.2732 | 1.0 |
| 71 | 5.41 | 13.4 | 0.179 | 0.3306 | 0.1 |
| 72 | 5.51 | 13.3 | 0.309 | 0.2689 | 0.3 |
| 73 | 5.61 | 13.3 | 0.265 | 0.2552 | 0.3 |
| 74 | 5.67 | 13.3 | 0.236 | 0.2974 | 0.3 |
| 75 | 5.77 | 13.2 | 0.312 | 0.2645 | 0.3 |
| 76 | 5.87 | 13.2 | 0.413 | 0.2510 | 0.7 |
| 77 | 6.05 | 13.2 | 0.546 | 0.2645 | 1.4 |
| 78 | 6.20 | 13.1 | 0.314 | 0.3253 | 0.4 |
| 79 | 6.31 | 13.1 | 0.216 | 0.3444 | 0.1 |
| 80 | 6.40 | 13.0 | 0.357 | 0.3743 | 0.3 |
| 81 | 6.56 | 13.0 | 0.218 | 0.4499 | 0.1 |
| 82 | 6.65 | 12.9 | 0.268 | 0.4148 | 0.2 |
| 83 | 6.79 | 12.9 | 0.331 | 0.3922 | 0.3 |
| 84 | 6.87 | 12.9 | 0.272 | 0.4137 | 0.2 |
| 85 | 6.95 | 12.8 | 0.329 | 0.3559 | 0.3 |
| 86 | 7.04 | 12.8 | 0.269 | 0.3091 | 0.2 |
| 87 | 7.23 | 12.7 | 0.423 | 0.3694 | 0.5 |
| 88 | 7.35 | 12.7 | 0.214 | 0.4238 | 0.1 |
| 89 | 7.44 | 12.6 | 0.301 | 0.4024 | 0.2 |
| 90 | 7.74 | 12.5 | 0.635 | 0.4129 | 0.7 |
| 91 | 7.91 | 12.5 | 0.213 | 0.3680 | 0.1 |
| 92 | 8.04 | 12.4 | 0.179 | 0.3899 | 0.1 |
| 93 | 8.13 | 12.4 | 0.244 | 0.4515 | 0.1 |
| 94 | 8.29 | 12.3 | 0.271 | 0.4253 | 0.1 |
| 95 | 8.41 | 12.2 | 0.137 | 0.5529 | 0.0 |
| 96 | 8.47 | 12.2 | 0.205 | 0.4184 | 0.1 |
| 97 | 8.56 | 12.2 | 0.191 | 0.3722 | 0.1 |
| 98 | 8.62 | 12.2 | 0.207 | 0.3764 | 0.1 |
| 99 | 8.79 | 12.1 | 0.233 | 0.3663 | 0.1 |
| 100 | 8.89 | 12.0 | 0.273 | 0.3759 | 0.2 |
| 101 | 9.04 | 12.0 | 0.254 | 0.3630 | 0.1 |
| 102 | 9.19 | 11.9 | 0.326 | 0.2795 | 0.3 |
| 103 | 9.41 | 11.8 | 0.332 | 0.2945 | 0.3 |
| 104 | 9.60 | 11.7 | 0.255 | 0.2815 | 0.2 |
| 105 | 9.68 | 11.7 | 0.276 | 0.2720 | 0.2 |
| 106 | 9.85 | 11.6 | 0.151 | 0.3049 | 0.1 |
| 107 | 10.07 | 11.5 | 0.162 | 0.2571 | 0.1 |
| 108 | 10.20 | 11.4 | 0.082 | 0.2955 | 0.0 |
| 109 | 10.44 | 11.3 | 0.148 | 0.2904 | 0.1 |
| 110 | 10.50 | 11.3 | 0.211 | 0.2669 | 0.1 |
| 111 | 10.62 | 11.2 | 0.269 | 0.1869 | 0.3 |
| 112 | 10.75 | 11.2 | 0.224 | 0.2686 | 0.1 |
| 113 | 10.85 | 11.1 | 0.199 | 0.2609 | 0.1 |
| 114 | 10.93 | 11.1 | 0.228 | 0.2630 | 0.2 |
| 115 | 11.17 | 11.0 | 0.685 | 0.2159 | 1.7 |
| 116 | 11.51 | 10.8 | 0.230 | 0.2387 | 0.2 |
| 117 | 11.65 | 10.7 | 0.282 | 0.3108 | 0.3 |
| 118 | 11.80 | 10.6 | 0.346 | 0.2827 | 0.5 |
| 119 | 12.02 | 10.5 | 0.235 | 0.3073 | 0.3 |
| 120 | 12.28 | 10.4 | 0.620 | 0.1596 | 1.8 |

The heat capacity comes to 1.58 MJ/(m³ K), and the last column to 0.190 W/(m K). The mean mode moves at 0.30 km/s and has a width of 0.22 THz, against a mean spacing between branches of 12.49/120 = 0.10 THz. Weighted by the particle conductivity, the median speed is 1.29 km/s, the median lifetime 6.3 ps and the median mean free path 7.9 nm.

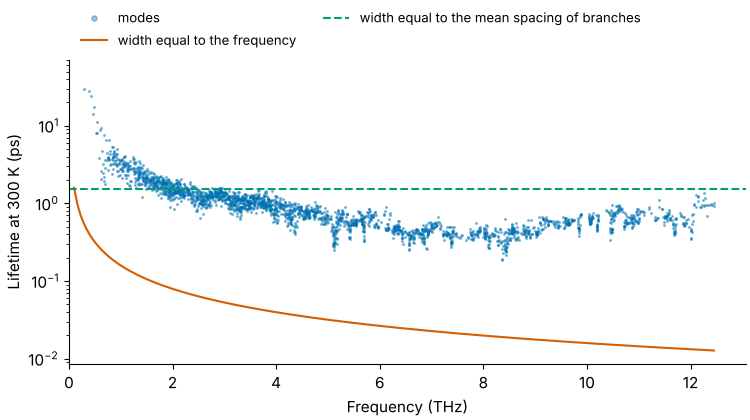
The lifetimes at 300 K of 2,500 modes of F2, picked at random from the mesh's distinct wave vectors. Modes below the dashed line overlap their neighbours, as do some above it where branches crowd. Below the solid line a mode would hardly oscillate, and none of those drawn lies there.

#### The conductivity

Conductivities are in W/(m K). x, y and z are the Cartesian axes in which the conventional cell's unit vectors are a = (1.000, 0.001, 0.001), b = (−0.345, 0.939, −0.005), c = (−0.042, −0.259, 0.965).

| T (K) | xx | yy | zz | yz | xz | xy | Mean as particles | Mean between branches | Mean in total | Width ÷ frequency, capped at 100%, mean by heat capacity |
| --- | --- | --- | --- | --- | --- | --- | --- | --- | --- | --- |
| 50 | 1.180 | 1.681 | 1.285 | 0.079 | 0.073 | 0.083 | 1.330 | 0.052 | 1.382 | 0.7% |
| 100 | 0.659 | 0.829 | 0.680 | 0.007 | 0.024 | 0.040 | 0.581 | 0.142 | 0.723 | 1.5% |
| 150 | 0.543 | 0.640 | 0.551 | −0.011 | 0.009 | 0.031 | 0.379 | 0.199 | 0.578 | 2.3% |
| 200 | 0.493 | 0.562 | 0.499 | −0.019 | 0.002 | 0.027 | 0.284 | 0.234 | 0.518 | 3.0% |
| 300 | 0.445 | 0.492 | 0.454 | −0.025 | −0.006 | 0.024 | 0.190 | 0.274 | 0.464 | 4.5% |
| 400 | 0.422 | 0.461 | 0.435 | −0.027 | −0.009 | 0.022 | 0.143 | 0.296 | 0.439 | 5.9% |
| 500 | 0.408 | 0.443 | 0.425 | −0.027 | −0.012 | 0.021 | 0.115 | 0.310 | 0.425 | 7.4% |
| 600 | 0.399 | 0.432 | 0.418 | −0.026 | −0.013 | 0.020 | 0.096 | 0.321 | 0.416 | 8.9% |
| 750 | 0.390 | 0.423 | 0.412 | −0.024 | −0.014 | 0.018 | 0.077 | 0.331 | 0.408 | 11.1% |
| 900 | 0.384 | 0.417 | 0.408 | −0.022 | −0.015 | 0.017 | 0.064 | 0.339 | 0.403 | 13.3% |

At 300 K the principal values are 0.433, 0.445 and 0.513, and the terms between branches give 59% of the mean. From 300 to 600 K the mean goes as T to the power −0.16, where particles with a classical heat capacity would give −1. The value at 50 K hangs on few modes, and is the least sure.

With the heat capacity C, the mean conductivity gives the diffusivity κ/C, which sets how fast a change of temperature spreads, and the effusivity √(κC), which sets how much heat a surface takes up.

| T (K) | κ (W/(m K)) | C (MJ/(m³ K)) | Diffusivity (mm²/s) | Effusivity (W √s/(m² K)) |
| --- | --- | --- | --- | --- |
| 100 | 0.723 | 1.05 | 0.687 | 870 |
| 300 | 0.464 | 1.58 | 0.294 | 860 |
| 600 | 0.416 | 1.67 | 0.249 | 830 |

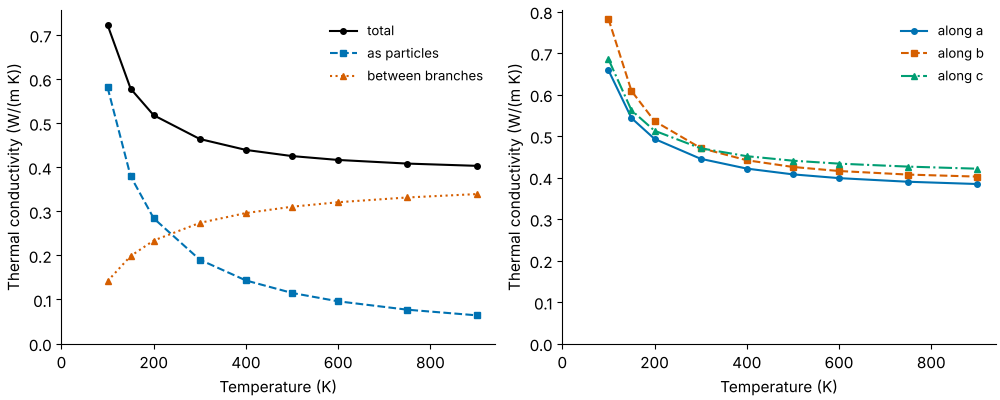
The lattice's thermal conductivity of F2, from the first run (on a mesh, with Lorentzian lines), as the mean over directions with its two parts (left), and in total along the conventional cell's axes (right).

#### Which phonons carry it

| Frequency (THz) | Particle conductivity at 300 K (mW/(m K)) |
| --- | --- |
| 0.00 to 0.62 | 77.6 |
| 0.62 to 1.25 | 60.9 |
| 1.25 to 1.87 | 12.5 |
| 1.87 to 2.50 | 7.3 |
| 2.50 to 3.12 | 4.3 |
| 3.12 to 3.75 | 3.8 |
| 3.75 to 4.37 | 4.4 |
| 4.37 to 5.00 | 2.8 |
| 5.00 to 5.62 | 2.2 |
| 5.62 to 6.25 | 3.1 |
| 6.25 to 6.87 | 1.0 |
| 6.87 to 7.50 | 1.4 |
| 7.50 to 8.12 | 1.0 |
| 8.12 to 8.75 | 0.5 |
| 8.75 to 9.37 | 0.8 |
| 9.37 to 10.00 | 0.7 |
| 10.00 to 10.62 | 0.4 |
| 10.62 to 11.25 | 2.0 |
| 11.25 to 11.87 | 1.3 |
| 11.87 to 12.50 | 2.1 |

| Mean free path up to (nm) | Share of the particle conductivity |
| --- | --- |
| 0.12 | 0.8% |
| 0.24 | 4.3% |
| 0.48 | 12.6% |
| 0.96 | 22.7% |
| 1.9 | 30.6% |
| 3.9 | 39.7% |
| 7.7 | 49.3% |
| 15 | 59.9% |
| 31 | 76.9% |
| 62 | 94.6% |

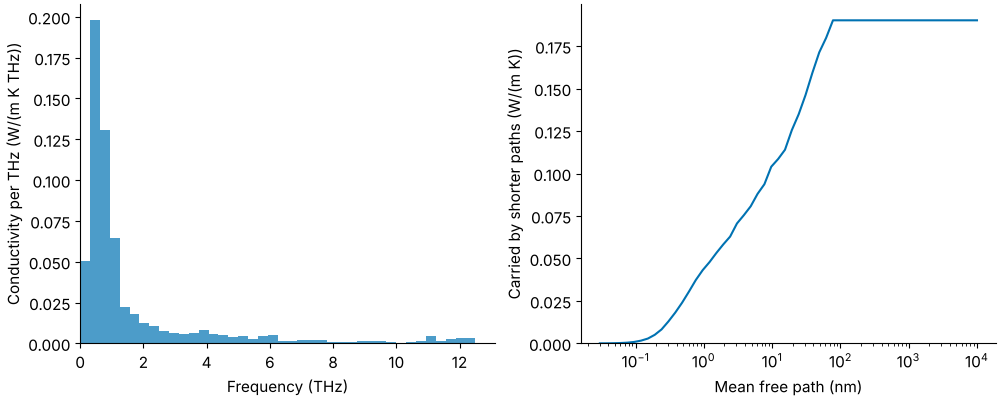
Which phonons of F2 carry the particle part of the conductivity at 300 K, by frequency (left) and accumulated over mean free path (right). Half of it comes from under 0.7 THz, and half from paths shorter than 7.9 nm.

Walls a distance L apart add a rate of about v/L to each mode. This is the mean conductivity with them, taking the terms between branches as unchanged, beside that of an isotopically pure crystal.

| T (K) | Large crystal | L = 10 nm | L = 30 nm | L = 100 nm | L = 1,000 nm | No isotopes |
| --- | --- | --- | --- | --- | --- | --- |
| 100 | 0.723 | 0.343 | 0.439 | 0.551 | 0.690 | 0.730 |
| 300 | 0.464 | 0.382 | 0.413 | 0.440 | 0.461 | 0.466 |
| 600 | 0.416 | 0.386 | 0.400 | 0.410 | 0.416 | 0.417 |

#### Convergence

At 300 K, as means over directions in W/(m K):

| Run | Wave vectors | Range of the constants (Å) | As particles | Between branches | Total |
| --- | --- | --- | --- | --- | --- |
| Main | 126 | 6.52 | 0.190 | 0.274 | 0.464 |
| Coarser mesh | 40 | 6.52 | 0.131 | 0.275 | 0.405 |
| Coarser mesh and shorter range | 40 | 5.34 | 0.115 | 0.278 | 0.393 |

The runs' differences give an error bar on the mean at 300 K. Where the finer mesh gives more, what a mesh misses is taken to go as its spacing.

| Source | Arithmetic | Change (W/(m K)) |
| --- | --- | --- |
| Mesh, carried on to an endless one | (0.464 − 0.405)/(∛(126/40) − 1) | 0.127 |
| Range of the constants | 0.393 − 0.405 | −0.012 |

The root of the sum of their squares is 0.128 W/(m K).

A finite mesh misses the longest sound waves, and relaxation times treat collisions that keep the crystal momentum as if they resisted the flow. Both tend to make the value too low, and leaving out four-phonon scattering and defects makes it too high.

### The polymorph's values

At 300 K the mean is 0.46 ± 0.13 W/(m K). That bar is the mean's alone, and covers the mesh and the range of the third-order constants, but those constants weren't tested against DFT for F2. It doesn't cover the harmonic supercell's size, four-phonon scattering, the shift of frequencies with temperature or defects, which may matter more.

At 300 K F2 conducts 0.445, 0.471 and 0.471 W/(m K) along its conventional axes a, b and c. Half of its particle part comes from mean free paths under 7.9 nm, and grains of 30 nm would bring the mean down to 0.413 W/(m K).

In F2 a coarser mesh changes the value at 300 K by −13%, so it isn't converged to better than that. The potential has no spins, so magnetic order, its heat capacity and its coupling to the lattice are left out. In F2 43% of the rms force at 600 K isn't harmonic, so its values at that temperature and above are rough. No separate long-range electric term is added to the phonons, so the splitting of longitudinal from transverse optical modes is missing at Γ and rough near it. The values are for a perfect crystal, and assume that the phase survives at each temperature.



## Powder patterns and thermal motion of polymorph F2

DFT here is VASP in r²SCAN+rVV10.

The phonons here are calculated in the learned interatomic potential that was used for the structure search.

A powder pattern is how a laboratory would recognise the phase. The lines' places follow from the cell by Bragg's law, λ = 2d sin θ, and their strengths from the structure factor F = Σ f·exp(−2π² g·U·g)·exp(2πi g·r), summed over the atoms. Here g is the reciprocal vector of length 1/d, r an atom's place, U its tensor of mean square displacements, and f its scattering strength. For X-rays f starts at the atomic number and falls with sin θ/λ, and for neutrons it's a fixed length, which doesn't grow with the atomic number. Both come from standard tables for neutral, natural atoms. The wavelength is set to λ = 1.5406 Å (copper Kα₁) throughout.

Polymorph F2's values are those of ordering F2-1 (P1, 40 atoms) alone. It stands for 100% of the weight at 300 K, which is its own and that of any other orderings that weren't calculated and are assigned to it. It is periodic, so disorder among the sites isn't included.

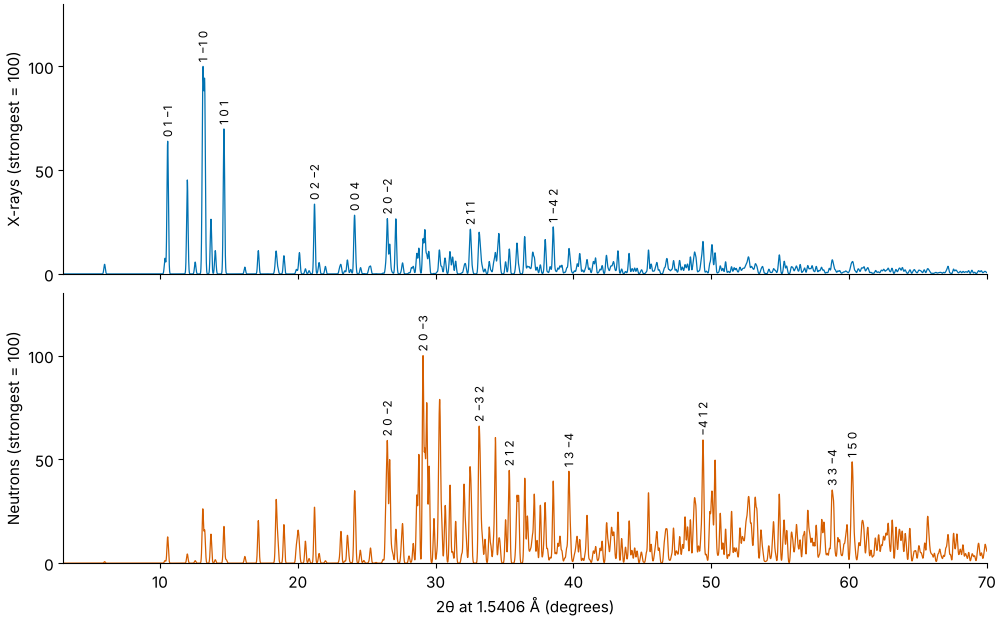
The calculated powder pattern of F2, for X-rays (top) and neutrons (bottom). Lines are given a full width of 0.12°, and some strong peaks are labelled, in the conventional cell of F2, by the reflection that adds the most at their top.

### Polymorph F2

DFT's static cell, in P1, has a = 7.521, b = 9.332 and c = 15.166 Å, with α = 103.0°, β = 92.5° and γ = 110.0°. The thermal strain comes from the learned potential's phonons in twelve strained cells. To first order it is the elastic compliance times Σ E·γ/V, where E is a mode's energy with its zero-point part, γ its Grüneisen tensor and V the volume. At 300 K that gives 0.45%, 0.45% and 0.75% along a, b and c. The cell then has a = 7.555, b = 9.373 and c = 15.280 Å, with α = 103.0°, β = 92.8° and γ = 109.8°, which is 1.8% larger in volume. The fractional coordinates are left as DFT's.

#### Thermal motion

An atom of mass m has U = Σ E·e·e*/(m·ω²), averaged over the mesh's wave vectors and summed over the branches, where E is a mode's energy with its zero-point part and e the atom's part of its eigenvector. These come from the learned potential's harmonic phonons, on a mesh of 10×8×4. A finite mesh misses a little of the longest waves' motion. At 300 K the distinct sites have the following, in Å², with B = 8π²U for the mean.

| Element and Wyckoff letter | x | y | z | Least U | Middle | Greatest | Mean U | B |
| --- | --- | --- | --- | --- | --- | --- | --- | --- |
| Cl a | 0.8645 | 0.6221 | 0.4213 | 0.0142 | 0.0172 | 0.0472 | 0.0262 | 2.07 |
| Cl a | 0.0187 | 0.1745 | 0.1634 | 0.0163 | 0.0187 | 0.0401 | 0.0251 | 1.98 |
| Cl a | 0.2380 | 0.9479 | 0.3157 | 0.0147 | 0.0178 | 0.0434 | 0.0253 | 2.00 |
| Cl a | 0.1179 | 0.8469 | 0.0752 | 0.0151 | 0.0191 | 0.0285 | 0.0209 | 1.65 |
| Cl a | 0.5745 | 0.5108 | 0.2162 | 0.0105 | 0.0166 | 0.0468 | 0.0246 | 1.94 |
| Cl a | 0.5594 | 0.1510 | 0.1876 | 0.0125 | 0.0184 | 0.0435 | 0.0248 | 1.96 |
| Cl a | 0.6709 | 0.8892 | 0.9930 | 0.0133 | 0.0183 | 0.0381 | 0.0232 | 1.84 |
| Cl a | 0.0782 | 0.5799 | 0.2027 | 0.0147 | 0.0186 | 0.0340 | 0.0224 | 1.77 |
| Cl a | 0.4714 | 0.7419 | 0.4753 | 0.0161 | 0.0274 | 0.0712 | 0.0382 | 3.02 |
| Cl a | 0.2928 | 0.5474 | 0.9982 | 0.0138 | 0.0160 | 0.0339 | 0.0212 | 1.68 |
| Cl a | 0.8542 | 0.2511 | 0.3670 | 0.0132 | 0.0152 | 0.0568 | 0.0284 | 2.24 |
| Cl a | 0.3971 | 0.3336 | 0.3885 | 0.0175 | 0.0250 | 0.0518 | 0.0314 | 2.48 |
| Cl a | 0.3375 | 0.1831 | 0.0087 | 0.0134 | 0.0182 | 0.0416 | 0.0244 | 1.93 |
| Cl a | 0.6413 | 0.5458 | 0.6238 | 0.0234 | 0.0326 | 0.0648 | 0.0403 | 3.18 |
| Cl a | 0.8811 | 0.4121 | 0.7687 | 0.0155 | 0.0179 | 0.0477 | 0.0270 | 2.13 |
| Cl a | 0.4683 | 0.1128 | 0.5369 | 0.0212 | 0.0304 | 0.0460 | 0.0325 | 2.57 |
| Cl a | 0.0031 | 0.8400 | 0.8596 | 0.0154 | 0.0190 | 0.0599 | 0.0314 | 2.48 |
| Cl a | 0.1213 | 0.8146 | 0.6317 | 0.0146 | 0.0213 | 0.0493 | 0.0284 | 2.24 |
| Cl a | 0.1634 | 0.4442 | 0.5733 | 0.0186 | 0.0244 | 0.0336 | 0.0255 | 2.02 |
| Cl a | 0.7132 | 0.0241 | 0.7127 | 0.0157 | 0.0209 | 0.0474 | 0.0280 | 2.21 |
| Cl a | 0.8995 | 0.2086 | 0.9370 | 0.0154 | 0.0204 | 0.0310 | 0.0223 | 1.76 |
| Cl a | 0.9529 | 0.0308 | 0.5026 | 0.0121 | 0.0197 | 0.0507 | 0.0275 | 2.17 |
| Cl a | 0.3884 | 0.7015 | 0.7871 | 0.0197 | 0.0319 | 0.0710 | 0.0409 | 3.23 |
| Cl a | 0.7085 | 0.5165 | 0.9850 | 0.0132 | 0.0162 | 0.0363 | 0.0219 | 1.73 |
| Co a | 0.6769 | 0.3825 | 0.3101 | 0.0118 | 0.0193 | 0.0386 | 0.0232 | 1.83 |
| Co a | 0.6733 | 0.7756 | 0.2306 | 0.0086 | 0.0096 | 0.0104 | 0.0095 | 0.75 |
| Co a | 0.0102 | 0.0305 | 0.0100 | 0.0135 | 0.0192 | 0.0235 | 0.0187 | 1.48 |
| Co a | 0.2963 | 0.2288 | 0.7623 | 0.0086 | 0.0099 | 0.0142 | 0.0109 | 0.86 |
| Ga a | 0.4302 | 0.5206 | 0.5123 | 0.0135 | 0.0194 | 0.0457 | 0.0262 | 2.07 |
| Ga a | 0.7760 | 0.8137 | 0.3797 | 0.0097 | 0.0167 | 0.0289 | 0.0184 | 1.46 |
| Ga a | 0.9684 | 0.7942 | 0.1982 | 0.0101 | 0.0181 | 0.0207 | 0.0163 | 1.29 |
| Ga a | 0.3824 | 0.7756 | 0.2508 | 0.0102 | 0.0230 | 0.0285 | 0.0206 | 1.62 |
| Ga a | 0.5963 | 0.7075 | 0.0756 | 0.0095 | 0.0142 | 0.0222 | 0.0153 | 1.21 |
| Ga a | 0.7660 | 0.0395 | 0.2344 | 0.0098 | 0.0160 | 0.0196 | 0.0151 | 1.20 |
| Ga a | 0.3999 | 0.3495 | 0.9126 | 0.0094 | 0.0155 | 0.0215 | 0.0155 | 1.22 |
| Ga a | 0.5782 | 0.2162 | 0.7351 | 0.0099 | 0.0297 | 0.0333 | 0.0243 | 1.92 |
| Ga a | 0.1847 | 0.9820 | 0.7767 | 0.0147 | 0.0168 | 0.0230 | 0.0181 | 1.43 |
| Ga a | 0.0083 | 0.2213 | 0.7993 | 0.0099 | 0.0196 | 0.0241 | 0.0179 | 1.41 |
| Ga a | 0.2146 | 0.0871 | 0.6129 | 0.0094 | 0.0228 | 0.0257 | 0.0193 | 1.53 |
| Ga a | 0.3526 | 0.4582 | 0.7263 | 0.0148 | 0.0225 | 0.0296 | 0.0223 | 1.76 |

| T (K) | Mean U of Cl | Mean U of Co | Mean U of Ga |
| --- | --- | --- | --- |
| 0 | 0.0042 | 0.0022 | 0.0025 |
| 100 | 0.0101 | 0.0057 | 0.0068 |
| 200 | 0.0187 | 0.0106 | 0.0129 |
| 300 | 0.0276 | 0.0156 | 0.0191 |
| 400 | 0.0366 | 0.0207 | 0.0254 |
| 600 | 0.0546 | 0.0309 | 0.0379 |
| 900 | 0.0817 | 0.0462 | 0.0568 |

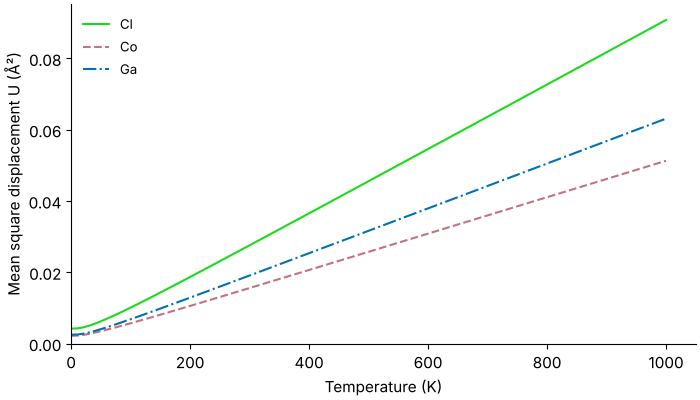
The harmonic mean square displacement along one direction in F2, averaged over directions and over each element's atoms. What remains at 0 K is zero-point motion.

#### The strongest X-ray line, worked through

For 0 1 1, d = 6.6763 Å, so 2θ = 13.25° and sin θ/λ = 0.0749 per Å. Each element's sum is over its atoms in the calculated cell of 40, and holds their phases and thermal factors.

| Element | f (electrons) | Sum, real part | Imaginary part |
| --- | --- | --- | --- |
| Cl | 15.95 | −2.207 | −0.087 |
| Co | 25.62 | 2.598 | −0.694 |
| Ga | 29.59 | 5.326 | 1.056 |

Adding f times each sum gives |F| = 189.3 electrons. The line's strength is |F|² times the number of equivalent reflections, 2, times the Lorentz and polarisation factor (1 + cos²2θ)/(sin²θ·cos θ) = 147.3. Neutrons have the same form without the factor 1 + cos²2θ.

#### Lines

From 2θ = 3.1° to 70°, 631 distinct reflections reach 1% of the strongest for X-rays or for neutrons. These are the 150 strongest. Reflections that overlap are listed apart.

| h k l | d (Å) | 2θ (°) | Equivalents | X-ray F (electrons) | X-ray strength (strongest = 100) | Neutron F (fm) | Neutron strength (strongest = 100) |
| --- | --- | --- | --- | --- | --- | --- | --- |
| 0 1 0 | 8.5243 | 10.37 | 2 | 44.1 | 8.9 | 5.5 | 1.2 |
| 0 1 −1 | 8.3685 | 10.56 | 2 | 131.4 | 76.2 | 18.2 | 12.8 |
| 0 0 2 | 7.3760 | 11.99 | 2 | 125.6 | 53.9 | 12.2 | 4.5 |
| 1 −1 0 | 6.7484 | 13.11 | 2 | 180.5 | 92.9 | 31.4 | 25.1 |
| 1 0 −1 | 6.7206 | 13.16 | 2 | 110.6 | 34.6 | 8.7 | 1.9 |
| 0 1 1 | 6.6763 | 13.25 | 2 | 189.3 | 100.0 | 24.7 | 15.1 |
| 0 1 −2 | 6.4567 | 13.70 | 2 | 109.8 | 31.4 | 24.7 | 14.2 |
| 1 −1 1 | 6.3123 | 14.02 | 2 | 73.3 | 13.4 | 8.6 | 1.7 |
| 1 0 1 | 6.0430 | 14.65 | 2 | 191.3 | 83.3 | 29.7 | 17.9 |
| 1 −1 2 | 5.1691 | 17.14 | 2 | 90.1 | 13.4 | 37.3 | 20.8 |
| −1 1 2 | 4.8084 | 18.44 | 2 | 92.3 | 12.1 | 48.1 | 29.9 |
| 1 0 2 | 4.7787 | 18.55 | 2 | 46.1 | 3.0 | 29.8 | 11.3 |
| 1 1 0 | 4.6676 | 19.00 | 2 | 88.5 | 10.5 | 39.2 | 18.8 |
| 1 1 −2 | 4.4332 | 20.01 | 2 | 28.6 | 1.0 | 33.9 | 12.7 |
| 0 2 −1 | 4.4071 | 20.13 | 2 | 91.2 | 9.8 | 15.0 | 2.5 |
| 1 0 −3 | 4.3170 | 20.56 | 2 | 51.0 | 2.9 | 32.0 | 10.7 |
| 0 2 −2 | 4.1842 | 21.22 | 2 | 193.5 | 39.8 | 51.3 | 26.0 |
| 0 2 1 | 3.8405 | 23.14 | 2 | 68.1 | 4.1 | 39.5 | 13.0 |
| 2 −1 0 | 3.7665 | 23.60 | 2 | 96.0 | 7.8 | 39.4 | 12.4 |
| 0 0 4 | 3.6880 | 24.11 | 2 | 187.3 | 28.5 | 57.8 | 25.7 |
| −2 1 1 | 3.6781 | 24.18 | 2 | 113.3 | 10.4 | 47.5 | 17.3 |
| 2 −2 0 | 3.3742 | 26.39 | 2 | 84.1 | 4.8 | 67.6 | 29.5 |
| 2 0 −2 | 3.3603 | 26.50 | 2 | 216.4 | 31.2 | 93.9 | 56.6 |
| 2 −2 1 | 3.3423 | 26.65 | 2 | 51.2 | 1.7 | 41.5 | 10.9 |
| 1 −1 4 | 3.3397 | 26.67 | 2 | 107.1 | 7.5 | 58.3 | 21.5 |
| 0 2 2 | 3.3381 | 26.68 | 2 | 110.2 | 8.0 | 54.9 | 19.1 |
| 1 1 −4 | 3.2858 | 27.12 | 2 | 217.4 | 30.0 | 49.7 | 15.2 |
| 1 2 −2 | 3.2278 | 27.61 | 2 | 68.2 | 2.8 | 44.1 | 11.5 |
| −1 1 4 | 3.1418 | 28.38 | 2 | 85.7 | 4.2 | 41.3 | 9.6 |
| 1 −3 1 | 3.1144 | 28.64 | 2 | 139.3 | 11.0 | 75.3 | 31.4 |
| 1 0 4 | 3.0982 | 28.79 | 2 | 160.6 | 14.4 | 97.4 | 52.0 |
| 2 0 −3 | 3.0672 | 29.09 | 2 | 188.9 | 19.5 | 136.4 | 100.0 |
| 1 −3 2 | 3.0532 | 29.23 | 2 | 211.1 | 24.1 | 95.2 | 48.3 |
| 0 1 −5 | 3.0394 | 29.36 | 2 | 127.4 | 8.7 | 117.0 | 72.4 |
| −1 2 3 | 3.0257 | 29.50 | 2 | 135.4 | 9.7 | 32.8 | 5.6 |
| 2 0 2 | 3.0215 | 29.54 | 2 | 86.4 | 3.9 | 90.8 | 43.0 |
| −2 2 2 | 2.9876 | 29.88 | 2 | 24.4 | 0.3 | 65.3 | 21.8 |
| 1 2 1 | 2.9549 | 30.22 | 2 | 21.1 | 0.2 | 66.9 | 22.4 |
| 0 0 5 | 2.9504 | 30.27 | 2 | 151.5 | 11.5 | 83.2 | 34.5 |
| 2 −1 3 | 2.9445 | 30.33 | 2 | 88.6 | 3.9 | 103.5 | 53.3 |
| 0 3 −1 | 2.9333 | 30.45 | 2 | 90.7 | 4.1 | 61.9 | 18.9 |
| 2 1 −2 | 2.9098 | 30.70 | 2 | 78.8 | 3.0 | 55.5 | 14.9 |
| 2 1 0 | 2.9065 | 30.74 | 2 | 77.8 | 2.9 | 44.3 | 9.5 |
| 1 −3 3 | 2.8792 | 31.04 | 2 | 82.4 | 3.2 | 52.6 | 13.2 |
| 0 2 3 | 2.8763 | 31.07 | 2 | 115.2 | 6.3 | 70.1 | 23.4 |
| 0 3 0 | 2.8414 | 31.46 | 2 | 126.1 | 7.4 | 66.3 | 20.4 |
| 0 3 −3 | 2.7895 | 32.06 | 2 | 86.3 | 3.3 | 89.7 | 36.1 |
| 2 1 −3 | 2.7549 | 32.47 | 2 | 158.7 | 10.9 | 89.6 | 35.1 |
| 2 1 1 | 2.7494 | 32.54 | 2 | 210.7 | 19.1 | 61.9 | 16.7 |
| 2 −3 0 | 2.7451 | 32.59 | 2 | 64.0 | 1.8 | 70.0 | 21.3 |
| 2 −3 2 | 2.7007 | 33.14 | 2 | 219.0 | 19.8 | 114.4 | 55.1 |
| 2 0 3 | 2.6943 | 33.23 | 2 | 148.4 | 9.1 | 73.3 | 22.5 |
| −2 2 3 | 2.6926 | 33.25 | 2 | 99.6 | 4.1 | 65.7 | 18.1 |
| 1 −2 5 | 2.6872 | 33.32 | 2 | 102.0 | 4.3 | 46.9 | 9.2 |
| 0 3 1 | 2.6661 | 33.59 | 2 | 83.9 | 2.8 | 53.3 | 11.6 |
| 1 −3 4 | 2.6427 | 33.89 | 2 | 133.8 | 7.0 | 65.2 | 17.2 |
| −1 2 4 | 2.6088 | 34.35 | 2 | 171.0 | 11.2 | 122.9 | 59.6 |
| 1 0 5 | 2.5980 | 34.49 | 2 | 155.6 | 9.2 | 14.5 | 0.8 |
| 0 1 5 | 2.5904 | 34.60 | 2 | 225.2 | 19.1 | 45.8 | 8.2 |
| 2 −3 3 | 2.5558 | 35.08 | 2 | 138.2 | 7.0 | 74.8 | 21.2 |
| 2 1 2 | 2.5368 | 35.35 | 2 | 197.8 | 14.0 | 106.2 | 42.2 |
| 1 2 −5 | 2.4988 | 35.91 | 2 | 153.8 | 8.2 | 91.3 | 30.2 |
| 0 2 4 | 2.4907 | 36.03 | 2 | 112.6 | 4.4 | 92.5 | 30.9 |
| −2 3 2 | 2.4614 | 36.48 | 2 | 203.9 | 13.9 | 102.8 | 37.3 |
| 0 3 2 | 2.4492 | 36.66 | 2 | 110.9 | 4.1 | 80.5 | 22.6 |
| −3 1 2 | 2.4242 | 37.05 | 2 | 179.3 | 10.4 | 44.7 | 6.8 |
| 1 1 −6 | 2.4174 | 37.16 | 2 | 154.6 | 7.7 | 96.3 | 31.6 |
| 2 2 −2 | 2.3892 | 37.62 | 2 | 56.8 | 1.0 | 55.9 | 10.4 |
| 3 0 −1 | 2.3687 | 37.96 | 2 | 176.7 | 9.6 | 70.6 | 16.3 |
| 2 −3 4 | 2.3685 | 37.96 | 2 | 165.8 | 8.4 | 54.2 | 9.6 |
| 1 −4 2 | 2.3346 | 38.53 | 2 | 196.5 | 11.5 | 69.7 | 15.5 |
| 2 2 0 | 2.3338 | 38.54 | 2 | 124.9 | 4.6 | 77.7 | 19.3 |
| 2 1 −5 | 2.3147 | 38.88 | 2 | 105.8 | 3.3 | 54.1 | 9.2 |
| 2 −2 5 | 2.3054 | 39.04 | 2 | 114.2 | 3.8 | 57.0 | 10.1 |
| 3 0 1 | 2.2706 | 39.66 | 2 | 71.3 | 1.4 | 67.9 | 14.0 |
| 1 3 −4 | 2.2702 | 39.67 | 2 | 159.9 | 7.1 | 87.2 | 23.0 |
| −2 3 3 | 2.2644 | 39.78 | 2 | 138.1 | 5.3 | 69.2 | 14.4 |
| −3 3 1 | 2.2001 | 40.99 | 2 | 158.1 | 6.5 | 85.8 | 21.0 |
| −2 2 5 | 2.1453 | 42.08 | 2 | 131.3 | 4.2 | 62.3 | 10.6 |
| 1 3 −5 | 2.1294 | 42.41 | 2 | 130.8 | 4.1 | 59.3 | 9.5 |
| 1 1 −7 | 2.1121 | 42.78 | 2 | 95.8 | 2.2 | 70.6 | 13.2 |
| 3 −3 3 | 2.1041 | 42.95 | 2 | 135.0 | 4.2 | 66.2 | 11.5 |
| 2 2 2 | 2.0907 | 43.24 | 2 | 193.6 | 8.6 | 85.2 | 18.9 |
| 2 2 −5 | 2.0785 | 43.51 | 2 | 108.2 | 2.7 | 63.8 | 10.5 |
| 3 −2 4 | 2.0537 | 44.06 | 2 | 97.4 | 2.1 | 77.8 | 15.3 |
| 1 1 6 | 1.9939 | 45.45 | 2 | 257.3 | 13.6 | 119.7 | 34.2 |
| 3 −4 0 | 1.9686 | 46.07 | 2 | 167.1 | 5.6 | 75.4 | 13.3 |
| 2 −4 5 | 1.9439 | 46.69 | 2 | 103.8 | 2.1 | 68.9 | 10.8 |
| 1 −3 7 | 1.9389 | 46.82 | 2 | 170.8 | 5.6 | 69.4 | 10.9 |
| −2 2 6 | 1.9219 | 47.26 | 2 | 155.5 | 4.5 | 76.5 | 13.0 |
| 1 −4 6 | 1.9043 | 47.72 | 2 | 177.9 | 5.8 | 67.6 | 10.0 |
| 2 3 −4 | 1.8899 | 48.11 | 2 | 143.6 | 3.7 | 81.2 | 14.3 |
| 4 −2 0 | 1.8833 | 48.29 | 2 | 166.9 | 5.0 | 85.2 | 15.6 |
| −4 2 1 | 1.8757 | 48.49 | 2 | 231.7 | 9.5 | 96.1 | 19.7 |
| −2 1 7 | 1.8650 | 48.79 | 2 | 234.5 | 9.6 | 92.8 | 18.2 |
| 4 −1 0 | 1.8616 | 48.89 | 2 | 173.0 | 5.2 | 79.9 | 13.4 |
| −4 1 2 | 1.8439 | 49.39 | 2 | 217.8 | 8.1 | 114.1 | 26.9 |
| 2 −5 1 | 1.8428 | 49.42 | 2 | 152.2 | 3.9 | 80.9 | 13.5 |
| 3 2 −2 | 1.8420 | 49.44 | 2 | 192.3 | 6.3 | 101.5 | 21.3 |
| 3 0 −6 | 1.8265 | 49.89 | 2 | 107.3 | 1.9 | 78.4 | 12.5 |
| 0 3 5 | 1.8260 | 49.90 | 2 | 135.2 | 3.0 | 66.7 | 9.1 |
| 2 −5 3 | 1.8229 | 49.99 | 2 | 132.9 | 2.9 | 68.4 | 9.5 |
| 3 2 −3 | 1.8207 | 50.06 | 2 | 235.2 | 9.1 | 86.2 | 15.0 |
| −3 1 6 | 1.8195 | 50.09 | 2 | 182.0 | 5.5 | 82.9 | 13.9 |
| 2 −4 6 | 1.8134 | 50.27 | 2 | 189.9 | 5.9 | 105.1 | 22.2 |
| 1 −5 0 | 1.8126 | 50.30 | 2 | 177.3 | 5.1 | 100.3 | 20.2 |
| 3 1 3 | 1.8008 | 50.65 | 2 | 127.0 | 2.6 | 74.5 | 11.0 |
| 1 4 −5 | 1.8005 | 50.66 | 2 | 93.9 | 1.4 | 69.1 | 9.5 |
| 1 3 4 | 1.7878 | 51.05 | 2 | 210.1 | 7.0 | 91.9 | 16.5 |
| 3 2 −4 | 1.7738 | 51.48 | 2 | 143.2 | 3.2 | 73.3 | 10.4 |
| 1 1 7 | 1.7734 | 51.49 | 2 | 45.2 | 0.3 | 78.2 | 11.8 |
| −1 5 1 | 1.7495 | 52.25 | 2 | 113.7 | 1.9 | 74.6 | 10.5 |
| 4 −2 3 | 1.7400 | 52.55 | 2 | 144.7 | 3.1 | 74.3 | 10.3 |
| 0 4 −7 | 1.7377 | 52.63 | 2 | 134.9 | 2.7 | 74.1 | 10.2 |
| −3 2 6 | 1.7358 | 52.69 | 2 | 207.1 | 6.3 | 103.4 | 19.9 |
| 2 0 −8 | 1.7334 | 52.77 | 2 | 180.6 | 4.8 | 100.9 | 18.9 |
| −3 3 5 | 1.7294 | 52.90 | 2 | 149.9 | 3.3 | 92.0 | 15.7 |
| 2 3 −6 | 1.7228 | 53.12 | 2 | 59.2 | 0.5 | 70.9 | 9.2 |
| 2 1 −8 | 1.7203 | 53.20 | 2 | 66.0 | 0.6 | 79.1 | 11.4 |
| 3 −5 2 | 1.7167 | 53.32 | 2 | 126.7 | 2.3 | 86.6 | 13.7 |
| 2 0 7 | 1.7086 | 53.59 | 2 | 82.0 | 0.9 | 80.9 | 11.9 |
| −2 5 2 | 1.6815 | 54.53 | 2 | 141.9 | 2.7 | 93.0 | 15.2 |
| −1 5 2 | 1.6707 | 54.91 | 2 | 133.8 | 2.4 | 82.9 | 12.0 |
| 0 4 4 | 1.6691 | 54.97 | 2 | 222.0 | 6.6 | 94.0 | 15.3 |
| −3 5 1 | 1.6595 | 55.31 | 2 | 189.4 | 4.7 | 80.3 | 11.1 |
| 2 2 5 | 1.6541 | 55.51 | 2 | 90.8 | 1.1 | 72.0 | 8.9 |
| 1 −2 9 | 1.6359 | 56.18 | 2 | 122.6 | 1.9 | 74.3 | 9.3 |
| 1 −4 8 | 1.6286 | 56.46 | 2 | 204.4 | 5.2 | 80.8 | 10.9 |
| 0 4 −8 | 1.6142 | 57.01 | 2 | 153.9 | 2.9 | 98.7 | 16.0 |
| 3 3 −2 | 1.5987 | 57.61 | 2 | 166.4 | 3.3 | 98.5 | 15.7 |
| 1 5 −2 | 1.5882 | 58.03 | 2 | 125.6 | 1.9 | 92.1 | 13.5 |
| 3 −5 5 | 1.5846 | 58.17 | 2 | 124.4 | 1.8 | 89.1 | 12.6 |
| 1 −5 7 | 1.5711 | 58.72 | 2 | 119.8 | 1.6 | 77.5 | 9.4 |
| 2 0 −9 | 1.5700 | 58.76 | 2 | 116.5 | 1.6 | 83.6 | 10.9 |
| 3 3 −4 | 1.5690 | 58.81 | 2 | 192.6 | 4.2 | 87.6 | 12.0 |
| −1 1 9 | 1.5670 | 58.89 | 2 | 162.9 | 3.0 | 118.8 | 22.0 |
| 3 −1 7 | 1.5598 | 59.19 | 2 | 118.5 | 1.6 | 86.3 | 11.5 |
| 1 −6 3 | 1.5438 | 59.86 | 2 | 73.7 | 0.6 | 87.8 | 11.7 |
| 1 5 −5 | 1.5359 | 60.20 | 2 | 113.9 | 1.4 | 86.2 | 11.2 |
| 1 5 0 | 1.5356 | 60.22 | 2 | 150.9 | 2.5 | 130.6 | 25.7 |
| −3 5 3 | 1.5341 | 60.28 | 2 | 152.2 | 2.5 | 81.2 | 9.9 |
| 4 0 −6 | 1.5336 | 60.30 | 2 | 162.1 | 2.8 | 107.2 | 17.3 |
| 0 2 −10 | 1.5197 | 60.91 | 2 | 117.7 | 1.5 | 80.6 | 9.6 |
| 2 −2 9 | 1.5182 | 60.98 | 2 | 132.7 | 1.9 | 83.0 | 10.2 |
| 4 −5 3 | 1.5093 | 61.37 | 2 | 141.7 | 2.1 | 77.8 | 8.9 |
| 1 −2 10 | 1.4818 | 62.64 | 2 | 73.7 | 0.5 | 79.1 | 8.9 |
| 3 0 7 | 1.4717 | 63.12 | 2 | 133.1 | 1.7 | 83.5 | 9.8 |
| 4 1 −6 | 1.4707 | 63.17 | 2 | 80.1 | 0.6 | 83.2 | 9.7 |
| −4 5 2 | 1.4657 | 63.41 | 2 | 123.3 | 1.5 | 80.2 | 9.0 |
| 0 6 1 | 1.3808 | 67.82 | 2 | 109.0 | 1.0 | 85.2 | 9.2 |

### Limits

As a test, six supercells were drawn from the harmonic phonons' own distribution of displacements, with zero-point motion. This is the rms force that the harmonic constants miss in them, as a share of the whole, at the first of 100, 300 and 600 K where it passes 40%. The test's supercell is smaller than the phonons', and has harmonic constants of its own. A large share need not shift an element's mean frequency much.

| T (K) | All atoms of F2 | Cl | Co | Ga |
| --- | --- | --- | --- | --- |
| 600 | 43% | 46% | 34% | 43% |

Texture, absorption, anomalous scattering and diffuse scattering are left out. Each ordering is periodic, so lines that come only from its order would be weaker, broader or absent in a disordered sample. The neutron pattern is the nuclei's alone, with no magnetic lines. In F2 43% of the rms force at 600 K isn't harmonic, so its values at that temperature and above are rough. No separate long-range electric term is added to the phonons, so the splitting of longitudinal from transverse optical modes is missing at Γ and rough near it. Fluorescence from Co would raise the background at this wavelength (copper Kα₁).

## Local structure and the atoms' vibrations of polymorph F2

The phonons here are calculated in the learned interatomic potential that was used for the structure search.

Total scattering and X-ray absorption fine structure see distances between atoms, blurred by vibration. Neighbours tend to move together, so the blur is less than their separate motions would give. For two atoms joined by the unit vector d, the mean square relative displacement is σ² = d·U₁·d + d·U₂·d − 2⟨(d·u₁)(d·u₂)⟩, where U is an atom's own mean square displacement and the last term is summed over all the phonons with their phases.

Polymorph F2's values are those of ordering F2-1 (P1, 40 atoms) alone. It stands for 100% of the weight at 300 K, which is its own and that of any other orderings that weren't calculated and are assigned to it. It is periodic, so disorder among the sites isn't included.

### Polymorph F2

The phonons are the learned potential's, from a supercell of 1840 atoms and a mesh of 10×8×4 wave vectors. Distances are those of its static structure, with no thermal expansion.

#### Near contacts

Each row is a set of contacts that symmetry makes equal, in the first shell of its two elements. Two elements are listed if their shortest distance is within 1.25 times the larger of their nearest-neighbour distances. A shell ends at the widest gap in their distances that begins within 1.35 times the shortest. σ² is in Å². The last column is the share of the two atoms' separate motion at 300 K that their moving together removes.

| Pair | Length (Å) | In the primitive cell | σ² at 20 K | σ² at 100 K | σ² at 200 K | σ² at 300 K | σ² at 450 K | σ² at 600 K | Correlation |
| --- | --- | --- | --- | --- | --- | --- | --- | --- | --- |
| Co–Cl | 2.295 | 1 | 0.0024 | 0.0025 | 0.0031 | 0.0040 | 0.0055 | 0.0071 | 81% |
| Co–Cl | 2.335 | 1 | 0.0029 | 0.0033 | 0.0045 | 0.0061 | 0.0086 | 0.0112 | 78% |
| Co–Cl | 2.368 | 1 | 0.0031 | 0.0035 | 0.0048 | 0.0066 | 0.0094 | 0.0122 | 79% |
| Co–Cl | 2.392 | 1 | 0.0035 | 0.0040 | 0.0058 | 0.0079 | 0.0114 | 0.0150 | 80% |
| Co–Cl | 2.399 | 1 | 0.0033 | 0.0038 | 0.0053 | 0.0073 | 0.0105 | 0.0137 | 80% |
| Co–Cl | 2.411 | 1 | 0.0034 | 0.0039 | 0.0056 | 0.0076 | 0.0109 | 0.0143 | 80% |
| Co–Cl | 2.414 | 1 | 0.0037 | 0.0045 | 0.0068 | 0.0094 | 0.0137 | 0.0180 | 79% |
| Co–Cl | 2.425 | 1 | 0.0036 | 0.0042 | 0.0061 | 0.0084 | 0.0121 | 0.0159 | 78% |
| Co–Cl | 2.431 | 1 | 0.0037 | 0.0045 | 0.0066 | 0.0093 | 0.0134 | 0.0176 | 85% |
| Co–Cl | 2.505 | 1 | 0.0043 | 0.0055 | 0.0085 | 0.0121 | 0.0176 | 0.0233 | 69% |
| Co–Cl | 2.523 | 1 | 0.0045 | 0.0059 | 0.0095 | 0.0135 | 0.0197 | 0.0260 | 66% |
| Co–Cl | 2.548 | 1 | 0.0047 | 0.0062 | 0.0100 | 0.0143 | 0.0209 | 0.0276 | 62% |
| Ga–Cl | 2.160 | 1 | 0.0019 | 0.0020 | 0.0023 | 0.0029 | 0.0039 | 0.0050 | 93% |
| Ga–Cl | 2.172 | 1 | 0.0020 | 0.0021 | 0.0025 | 0.0031 | 0.0043 | 0.0055 | 91% |
| Ga–Cl | 2.174 | 1 | 0.0020 | 0.0021 | 0.0026 | 0.0033 | 0.0046 | 0.0059 | 95% |
| Ga–Cl | 2.186 | 1 | 0.0020 | 0.0020 | 0.0024 | 0.0029 | 0.0040 | 0.0051 | 92% |
| Ga–Cl | 2.199 | 1 | 0.0021 | 0.0023 | 0.0029 | 0.0038 | 0.0052 | 0.0067 | 92% |
| Ga–Cl | 2.199 | 1 | 0.0020 | 0.0021 | 0.0025 | 0.0032 | 0.0043 | 0.0056 | 90% |
| Ga–Cl | 2.202 | 1 | 0.0021 | 0.0023 | 0.0028 | 0.0036 | 0.0049 | 0.0063 | 94% |
| Ga–Cl | 2.258 | 1 | 0.0023 | 0.0024 | 0.0030 | 0.0039 | 0.0054 | 0.0069 | 86% |
| Ga–Cl | 2.274 | 1 | 0.0024 | 0.0026 | 0.0033 | 0.0043 | 0.0060 | 0.0078 | 86% |
| Ga–Cl | 2.283 | 1 | 0.0025 | 0.0027 | 0.0035 | 0.0046 | 0.0064 | 0.0084 | 87% |
| Ga–Cl | 2.288 | 1 | 0.0027 | 0.0032 | 0.0045 | 0.0062 | 0.0088 | 0.0115 | 81% |
| Ga–Cl | 2.292 | 1 | 0.0025 | 0.0026 | 0.0034 | 0.0045 | 0.0062 | 0.0081 | 84% |
| Ga–Cl | 2.294 | 1 | 0.0025 | 0.0027 | 0.0036 | 0.0047 | 0.0066 | 0.0086 | 84% |
| Ga–Cl | 2.303 | 1 | 0.0026 | 0.0029 | 0.0038 | 0.0051 | 0.0072 | 0.0094 | 83% |
| Ga–Cl | 2.303 | 1 | 0.0027 | 0.0030 | 0.0041 | 0.0056 | 0.0079 | 0.0103 | 87% |
| Ga–Cl | 2.306 | 1 | 0.0027 | 0.0030 | 0.0041 | 0.0055 | 0.0078 | 0.0101 | 84% |
| Ga–Cl | 2.318 | 1 | 0.0027 | 0.0029 | 0.0038 | 0.0051 | 0.0071 | 0.0093 | 86% |
| Ga–Cl | 2.319 | 1 | 0.0028 | 0.0032 | 0.0044 | 0.0060 | 0.0085 | 0.0112 | 85% |
| Ga–Cl | 2.335 | 1 | 0.0028 | 0.0032 | 0.0043 | 0.0058 | 0.0083 | 0.0108 | 80% |
| Ga–Cl | 2.340 | 1 | 0.0028 | 0.0031 | 0.0041 | 0.0055 | 0.0078 | 0.0102 | 79% |
| Ga–Cl | 2.344 | 1 | 0.0031 | 0.0036 | 0.0052 | 0.0071 | 0.0102 | 0.0134 | 82% |
| Ga–Cl | 2.347 | 1 | 0.0029 | 0.0033 | 0.0046 | 0.0062 | 0.0088 | 0.0115 | 77% |
| Ga–Cl | 2.356 | 1 | 0.0031 | 0.0035 | 0.0050 | 0.0069 | 0.0099 | 0.0129 | 73% |
| Ga–Cl | 2.364 | 1 | 0.0032 | 0.0038 | 0.0055 | 0.0075 | 0.0109 | 0.0142 | 75% |
| Ga–Cl | 2.387 | 1 | 0.0032 | 0.0037 | 0.0054 | 0.0074 | 0.0107 | 0.0140 | 78% |
| Ga–Cl | 2.396 | 1 | 0.0033 | 0.0040 | 0.0059 | 0.0082 | 0.0119 | 0.0157 | 75% |
| Ga–Cl | 2.399 | 1 | 0.0034 | 0.0041 | 0.0061 | 0.0084 | 0.0122 | 0.0160 | 75% |
| Ga–Cl | 2.400 | 1 | 0.0034 | 0.0040 | 0.0058 | 0.0081 | 0.0117 | 0.0154 | 76% |
| Ga–Cl | 2.412 | 1 | 0.0035 | 0.0043 | 0.0064 | 0.0090 | 0.0130 | 0.0172 | 74% |
| Ga–Cl | 2.413 | 1 | 0.0036 | 0.0044 | 0.0066 | 0.0092 | 0.0134 | 0.0176 | 70% |
| Ga–Cl | 2.499 | 1 | 0.0048 | 0.0070 | 0.0117 | 0.0168 | 0.0248 | 0.0328 | 60% |
| Ga–Cl | 2.611 | 1 | 0.0056 | 0.0088 | 0.0153 | 0.0222 | 0.0328 | 0.0435 | 47% |
| Ga–Cl | 2.758 | 1 | 0.0075 | 0.0153 | 0.0282 | 0.0415 | 0.0618 | 0.0822 | 25% |
| Ga–Cl | 2.768 | 1 | 0.0084 | 0.0182 | 0.0339 | 0.0502 | 0.0748 | 0.0996 | 15% |
| Ga–Co | 2.215 | 1 | 0.0016 | 0.0017 | 0.0022 | 0.0028 | 0.0039 | 0.0050 | 86% |
| Ga–Co | 2.242 | 1 | 0.0017 | 0.0018 | 0.0023 | 0.0029 | 0.0041 | 0.0053 | 90% |
| Ga–Co | 2.243 | 1 | 0.0017 | 0.0018 | 0.0023 | 0.0031 | 0.0043 | 0.0055 | 85% |
| Ga–Co | 2.246 | 1 | 0.0017 | 0.0018 | 0.0024 | 0.0031 | 0.0044 | 0.0057 | 89% |
| Ga–Co | 2.252 | 1 | 0.0017 | 0.0018 | 0.0022 | 0.0029 | 0.0040 | 0.0052 | 86% |
| Ga–Co | 2.269 | 1 | 0.0017 | 0.0018 | 0.0023 | 0.0030 | 0.0042 | 0.0055 | 85% |
| Ga–Co | 2.281 | 1 | 0.0018 | 0.0020 | 0.0026 | 0.0034 | 0.0047 | 0.0062 | 82% |
| Ga–Co | 2.289 | 1 | 0.0018 | 0.0019 | 0.0024 | 0.0032 | 0.0045 | 0.0058 | 83% |
| Ga–Co | 2.294 | 1 | 0.0018 | 0.0019 | 0.0025 | 0.0033 | 0.0045 | 0.0059 | 83% |
| Ga–Co | 2.309 | 1 | 0.0018 | 0.0020 | 0.0026 | 0.0034 | 0.0048 | 0.0063 | 82% |
| Ga–Co | 2.310 | 1 | 0.0019 | 0.0020 | 0.0027 | 0.0035 | 0.0049 | 0.0064 | 83% |

Where a shell is narrow, a measurement sees its thermal σ² and the static variance of its lengths added together. By kind, and split at any gap of over 0.2 Å, these are:

| Pair | Contacts in the primitive cell | Mean length (Å) | Static variance (Å²) | Thermal σ² at 20 K (Å²) | At 300 K | Range of lengths (Å) | Range of σ² at 300 K |
| --- | --- | --- | --- | --- | --- | --- | --- |
| Co–Cl | 12 | 2.421 | 0.0051 | 0.0036 | 0.0089 | 2.295 to 2.548 | 0.0040 to 0.0143 |
| Ga–Cl | 34 | 2.343 | 0.0199 | 0.0032 | 0.0088 | 2.160 to 2.768 | 0.0029 to 0.0502 |
| Ga–Co | 11 | 2.268 | 0.0009 | 0.0017 | 0.0032 | 2.215 to 2.310 | 0.0028 to 0.0035 |

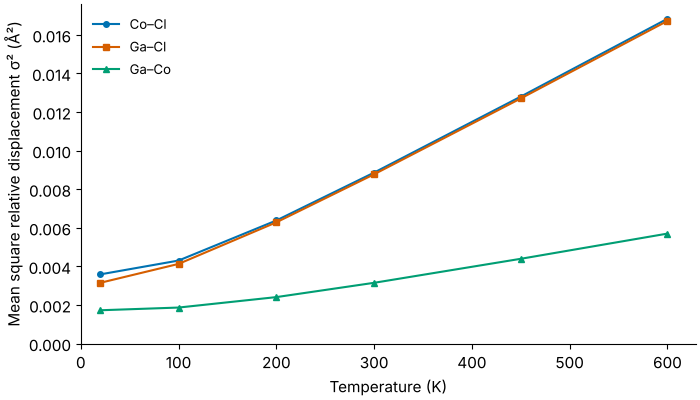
The mean σ² of each kind of near contact in F2. A stiff bond has a small value that rises slowly.

#### Pair distribution

Every pair within 13.5 Å adds a Gaussian of variance σ² at its distance. With ρᵢⱼ(r) the pairs of two elements per Å and per atom, each counted from both of its atoms, ρ the atoms per Å³ and w an element's weight, G(r) = Σ wᵢ·wⱼ·ρᵢⱼ(r)/(⟨w⟩²·r) − 4πr·ρ. Here ρ = 1/24.292. For X-rays w is taken as the atomic number, and for neutrons it is the natural element's scattering length in pymatgen's table. At 300 K, in 1/Å²:

| r (Å) | X-rays | neutrons |
| --- | --- | --- |
| 1.20 | −0.62 | −0.62 |
| 1.30 | −0.67 | −0.67 |
| 1.40 | −0.72 | −0.72 |
| 1.50 | −0.78 | −0.78 |
| 1.60 | −0.83 | −0.83 |
| 1.70 | −0.88 | −0.88 |
| 1.80 | −0.93 | −0.93 |
| 1.90 | −0.98 | −0.98 |
| 2.00 | −1.03 | −1.03 |
| 2.10 | −0.52 | −0.60 |
| 2.20 | 2.47 | 1.06 |
| 2.30 | 4.11 | 1.83 |
| 2.40 | 1.52 | 0.74 |
| 2.50 | −0.17 | −0.51 |
| 2.60 | −0.91 | −1.05 |
| 2.70 | −1.16 | −1.22 |
| 2.80 | −1.13 | −1.25 |
| 2.90 | −0.95 | −1.20 |
| 3.00 | −0.67 | −1.02 |
| 3.10 | −0.12 | −0.46 |
| 3.20 | 0.60 | 0.49 |
| 3.30 | 1.03 | 1.29 |
| 3.40 | 1.02 | 1.86 |
| 3.50 | 0.75 | 2.11 |
| 3.60 | 0.34 | 1.72 |
| 3.70 | 0.00 | 0.95 |
| 3.80 | −0.19 | 0.23 |
| 3.90 | −0.11 | −0.12 |
| 4.00 | 0.12 | −0.15 |
| 4.10 | 0.25 | −0.07 |
| 4.20 | 0.09 | −0.08 |
| 4.30 | −0.21 | −0.18 |
| 4.40 | −0.23 | −0.22 |
| 4.50 | −0.13 | −0.22 |
| 4.60 | −0.41 | −0.37 |
| 4.70 | −0.77 | −0.60 |
| 4.80 | −0.88 | −0.72 |
| 4.90 | −0.83 | −0.73 |
| 5.00 | −0.68 | −0.62 |
| 5.10 | −0.42 | −0.44 |
| 5.20 | −0.13 | −0.21 |
| 5.30 | 0.18 | 0.01 |
| 5.40 | 0.33 | 0.10 |
| 5.50 | 0.09 | 0.01 |
| 5.60 | −0.23 | −0.16 |
| 5.70 | −0.33 | −0.22 |
| 5.80 | −0.26 | −0.13 |
| 5.90 | −0.15 | 0.04 |
| 6.00 | −0.02 | 0.23 |
| 6.10 | 0.18 | 0.44 |
| 6.20 | 0.34 | 0.59 |
| 6.30 | 0.34 | 0.60 |
| 6.40 | 0.16 | 0.45 |
| 6.50 | −0.10 | 0.24 |
| 6.60 | −0.26 | 0.10 |
| 6.70 | −0.30 | 0.04 |
| 6.80 | −0.29 | 0.00 |
| 6.90 | −0.30 | −0.09 |
| 7.00 | −0.32 | −0.21 |
| 7.10 | −0.29 | −0.28 |
| 7.20 | −0.19 | −0.23 |
| 7.30 | −0.01 | −0.06 |
| 7.40 | 0.25 | 0.16 |
| 7.50 | 0.57 | 0.37 |
| 7.60 | 0.72 | 0.44 |
| 7.70 | 0.59 | 0.33 |
| 7.80 | 0.43 | 0.17 |
| 7.90 | 0.32 | 0.05 |
| 8.00 | 0.27 | −0.02 |

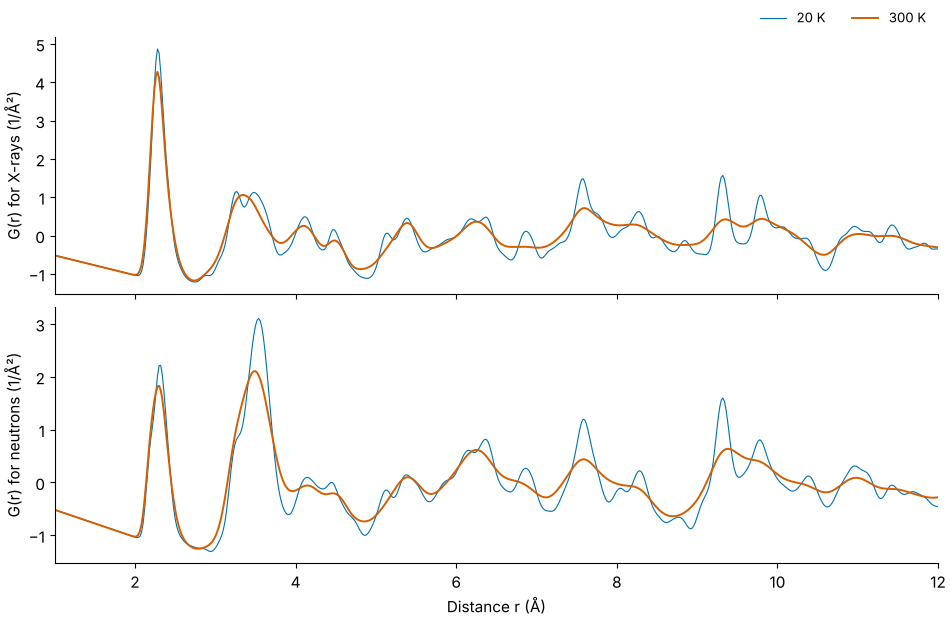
The reduced pair distribution function of F2 at 20 and 300 K, weighted for X-rays and for neutrons. The peaks' widths come from harmonic vibration alone, with no instrument's blur.

#### Kinetic energies and isotopes

An atom's kinetic energy K is half of its share of every mode's energy, and its mean force constant is its mass times its mean square angular frequency. K exceeds the classical 3kT/2 by an amount that, when hot, goes as the force constant over the mass, so among one element's sites the stiffest draws the heavy isotopes most. Modes too soft to count elsewhere are given their classical energy here. For a nominal isotope one unit heavier than the element's mean mass m, whether or not it has one, ln β = (K/kT − 3/2)/(m + 1), to first order in the mass. For the first site below at 300 K that is (41.606/25.852 − 1.5)/(35.45 + 1) = 3.00×10⁻³. Between two phases at equilibrium the difference of their 1000 ln β is the vibrational part of the fractionation, per thousand. In the heaviest elements the nucleus's size matters more.

| Element | Atoms | Nearest neighbour (Å) | K at 20 K (meV) | K at 300 K | K at 600 K | Force constant (N/m) | 1000 ln β at 300 K | At 600 K |
| --- | --- | --- | --- | --- | --- | --- | --- | --- |
| Cl | 1 | 2.303 | 16.466 | 41.606 | 78.996 | 81 | 3.00 | 0.76 |
| Cl | 1 | 2.318 | 16.427 | 41.570 | 78.977 | 80 | 2.96 | 0.75 |
| Cl | 1 | 2.306 | 16.835 | 41.738 | 79.065 | 85 | 3.14 | 0.80 |
| Cl | 1 | 2.274 | 16.740 | 41.653 | 79.021 | 83 | 3.05 | 0.78 |
| Cl | 1 | 2.295 | 17.333 | 42.011 | 79.210 | 94 | 3.43 | 0.88 |
| Cl | 1 | 2.292 | 17.538 | 42.000 | 79.201 | 93 | 3.42 | 0.87 |
| Cl | 1 | 2.258 | 17.482 | 41.992 | 79.199 | 93 | 3.41 | 0.87 |
| Cl | 1 | 2.344 | 15.864 | 41.374 | 78.876 | 75 | 2.75 | 0.70 |
| Cl | 1 | 2.172 | 15.788 | 41.880 | 79.156 | 91 | 3.29 | 0.85 |
| Cl | 1 | 2.335 | 16.759 | 41.654 | 79.020 | 83 | 3.05 | 0.78 |
| Cl | 1 | 2.340 | 16.231 | 41.603 | 78.995 | 81 | 3.00 | 0.76 |
| Cl | 1 | 2.186 | 17.761 | 42.352 | 79.394 | 104 | 3.79 | 0.98 |
| Cl | 1 | 2.294 | 16.759 | 41.738 | 79.065 | 85 | 3.14 | 0.80 |
| Cl | 1 | 2.174 | 16.042 | 41.952 | 79.193 | 93 | 3.37 | 0.87 |
| Cl | 1 | 2.319 | 16.014 | 41.484 | 78.934 | 78 | 2.87 | 0.73 |
| Cl | 1 | 2.199 | 14.951 | 41.504 | 78.957 | 80 | 2.89 | 0.74 |
| Cl | 1 | 2.199 | 16.126 | 41.785 | 79.100 | 88 | 3.19 | 0.82 |
| Cl | 1 | 2.288 | 15.342 | 41.443 | 78.918 | 77 | 2.83 | 0.72 |
| Cl | 1 | 2.202 | 16.976 | 41.982 | 79.200 | 93 | 3.40 | 0.87 |
| Cl | 1 | 2.303 | 16.251 | 41.552 | 78.969 | 80 | 2.94 | 0.75 |
| Cl | 1 | 2.283 | 16.285 | 41.494 | 78.939 | 78 | 2.88 | 0.73 |
| Cl | 1 | 2.356 | 14.679 | 41.000 | 78.683 | 64 | 2.36 | 0.60 |
| Cl | 1 | 2.160 | 14.450 | 41.540 | 78.983 | 81 | 2.93 | 0.76 |
| Cl | 1 | 2.347 | 16.400 | 41.517 | 78.949 | 79 | 2.91 | 0.74 |
| Co | 1 | 2.335 | 14.215 | 41.000 | 78.686 | 106 | 1.43 | 0.36 |
| Co | 1 | 2.243 | 26.807 | 45.417 | 80.982 | 324 | 4.28 | 1.11 |
| Co | 1 | 2.399 | 13.892 | 40.774 | 78.568 | 95 | 1.29 | 0.33 |
| Co | 1 | 2.215 | 29.050 | 46.507 | 81.562 | 379 | 4.99 | 1.29 |
| Ga | 1 | 2.172 | 18.351 | 43.000 | 79.743 | 245 | 2.31 | 0.60 |
| Ga | 1 | 2.281 | 13.838 | 40.988 | 78.683 | 125 | 1.21 | 0.31 |
| Ga | 1 | 2.269 | 15.227 | 41.396 | 78.893 | 149 | 1.43 | 0.37 |
| Ga | 1 | 2.243 | 13.907 | 41.131 | 78.760 | 134 | 1.29 | 0.33 |
| Ga | 1 | 2.258 | 15.764 | 41.522 | 78.958 | 156 | 1.50 | 0.38 |
| Ga | 1 | 2.292 | 15.890 | 41.538 | 78.965 | 157 | 1.51 | 0.39 |
| Ga | 1 | 2.289 | 15.507 | 41.409 | 78.898 | 149 | 1.44 | 0.37 |
| Ga | 1 | 2.215 | 14.187 | 41.301 | 78.849 | 144 | 1.38 | 0.35 |
| Ga | 1 | 2.199 | 15.595 | 41.719 | 79.069 | 169 | 1.61 | 0.41 |
| Ga | 1 | 2.252 | 15.330 | 41.416 | 78.904 | 150 | 1.44 | 0.37 |
| Ga | 1 | 2.199 | 15.316 | 41.492 | 78.946 | 155 | 1.48 | 0.38 |
| Ga | 1 | 2.160 | 13.803 | 41.305 | 78.860 | 146 | 1.38 | 0.36 |

### Limits

As a test, six supercells were drawn from the harmonic phonons' own distribution of displacements, with zero-point motion. This is the rms force that the harmonic constants miss in them, as a share of the whole, at the first of 100, 300 and 600 K where it passes 40%. The test's supercell is smaller than the phonons', and has harmonic constants of its own. A large share need not shift an element's mean frequency much.

| T (K) | All atoms of F2 | Cl | Co | Ga |
| --- | --- | --- | --- | --- |
| 600 | 43% | 46% | 34% | 43% |

The motion is harmonic, so the peaks are symmetric. These values have no error bar of their own. The potential has no spins, so magnetic order, its heat capacity and its coupling to the lattice are left out. In F2 43% of the rms force at 600 K isn't harmonic, so its values at that temperature and above are rough. No separate long-range electric term is added to the phonons, so the splitting of longitudinal from transverse optical modes is missing at Γ and rough near it.

## Optical properties of Ga3CoCl6 in polymorph F2

Values are for ordering F2-1 (P1) alone. It stands for 100% of this polymorph's weight at 300 K, which includes any orderings that have no DFT of their own.

#### Set-up

The cell has 40 atoms, and these vectors in Å, which fix the axes x, y and z and all fractional coordinates: a₁ = (7.5208, 0.0000, 0.0000); a₂ = (-3.1934, 8.7681, 0.0000); a₃ = (-0.6504, -3.8787, 14.6477). The ground state is that of r²SCAN+rVV10 in VASP, at 600 eV on a 3×2×1 mesh, with 392 valence electrons. A Hubbard U − J of 2.4 eV on the d shell of Co is added, as calculated in VASP for this composition, chosen within the range tried to match HSE06's moment, and the structure is kept as it was relaxed, without a U and with the relaxation's own spins. The spins are parallel, as in the relaxation, which need not be the lowest order.

```
       N       E                     dE             d eps       ncg     rms          rms(c)
DAV:   1     0.530826873079E+04    0.53083E+04   -0.20425E+05  6510   0.248E+03
DAV:   2     0.602996725793E+03   -0.47053E+04   -0.44769E+04  6060   0.837E+02
DAV:   3    -0.346731364179E+03   -0.94973E+03   -0.90482E+03  6840   0.410E+02
DAV:   4    -0.463928664936E+03   -0.11720E+03   -0.11522E+03  7680   0.165E+02
DAV:   5    -0.471223755231E+03   -0.72951E+01   -0.71797E+01  6300   0.331E+01
DAV:   6    -0.472296834634E+03   -0.10731E+01   -0.10635E+01  7680   0.158E+01    0.509E+01
DAV:   7    -0.365608733422E+03    0.10669E+03   -0.25174E+02  6495   0.183E+02    0.475E+01
DAV:   8    -0.358145094113E+03    0.74636E+01   -0.37405E+01  6795   0.145E+02    0.234E+01
DAV:   9    -0.357968716282E+03    0.17638E+00   -0.97830E+00  7455   0.386E+01    0.206E+01
DAV:  10    -0.358731899470E+03   -0.76318E+00   -0.10695E+01  7290   0.234E+01    0.193E+01
DAV:  11    -0.359042301489E+03   -0.31040E+00   -0.51148E+00  7125   0.349E+01    0.101E+01
DAV:  12    -0.359902896125E+03   -0.86059E+00   -0.25473E+00  7575   0.241E+01    0.714E+00
DAV:  13    -0.360703628027E+03   -0.80073E+00   -0.86241E-01  7170   0.146E+01    0.544E+00
DAV:  14    -0.360991971673E+03   -0.28834E+00   -0.29971E-01  7500   0.867E+00    0.461E+00
DAV:  15    -0.361036458017E+03   -0.44486E-01   -0.93309E-02  7320   0.595E+00    0.437E+00
DAV:  16    -0.361023636254E+03    0.12822E-01   -0.53257E-02  7575   0.553E+00    0.379E+00
DAV:  17    -0.361136053538E+03   -0.11242E+00   -0.10971E-01  7380   0.878E+00    0.189E+00
DAV:  18    -0.361174867968E+03   -0.38814E-01   -0.67333E-02  7500   0.426E+00    0.171E+00
DAV:  19    -0.361187734452E+03   -0.12866E-01   -0.13997E-02  6900   0.150E+00    0.164E+00
DAV:  20    -0.361191777338E+03   -0.40429E-02   -0.47320E-03  7290   0.888E-01    0.160E+00
DAV:  21    -0.361199991548E+03   -0.82142E-02   -0.90942E-03  7215   0.204E+00    0.110E+00
DAV:  22    -0.361214121727E+03   -0.14130E-01   -0.31492E-02  7080   0.354E+00    0.831E-01
DAV:  23    -0.361221975608E+03   -0.78539E-02   -0.12446E-02  7335   0.159E+00    0.763E-01
DAV:  24    -0.361224107677E+03   -0.21321E-02   -0.13255E-03  6870   0.433E-01    0.711E-01
DAV:  25    -0.361229014569E+03   -0.49069E-02   -0.36319E-03  6345   0.105E+00    0.649E-01
DAV:  26    -0.361241063475E+03   -0.12049E-01   -0.10331E-01  6840   0.601E+00    0.435E-01
DAV:  27    -0.361244858923E+03   -0.37954E-02   -0.10644E-02  6840   0.605E-01    0.274E-01
DAV:  28    -0.361247879911E+03   -0.30210E-02   -0.31511E-03  6990   0.816E-01    0.475E-01
DAV:  29    -0.361250434565E+03   -0.25547E-02   -0.11411E-02  6315   0.177E+00    0.638E-01
DAV:  30    -0.361251081012E+03   -0.64645E-03   -0.25438E-03  7095   0.547E-01    0.570E-01
DAV:  31    -0.361251120756E+03   -0.39744E-04   -0.17279E-04  5805   0.640E-02    0.583E-01
DAV:  32    -0.361251213529E+03   -0.92773E-04   -0.10034E-05  3015   0.592E-02    0.616E-01
DAV:  33    -0.361251193594E+03    0.19935E-04   -0.88858E-06  3090   0.470E-02    0.634E-01
DAV:  34    -0.361251494148E+03   -0.30055E-03   -0.43737E-04  4680   0.312E-01    0.556E-01
DAV:  35    -0.361252156434E+03   -0.66229E-03   -0.90211E-03  6375   0.122E+00    0.150E-01
DAV:  36    -0.361252505135E+03   -0.34870E-03   -0.95626E-04  6495   0.220E-01    0.140E-01
DAV:  37    -0.361252779732E+03   -0.27460E-03   -0.13587E-03  4950   0.462E-01    0.183E-01
DAV:  38    -0.361253384438E+03   -0.60471E-03   -0.24757E-03  5745   0.588E-01    0.129E-01
DAV:  39    -0.361253764053E+03   -0.37961E-03   -0.94125E-04  5805   0.296E-01    0.112E-01
DAV:  40    -0.361254296260E+03   -0.53221E-03   -0.10322E-03  4890   0.432E-01    0.775E-02
DAV:  41    -0.361254776408E+03   -0.48015E-03   -0.27217E-03  5955   0.645E-01    0.133E-01
DAV:  42    -0.361255228949E+03   -0.45254E-03   -0.18467E-03  5475   0.455E-01    0.120E-01
DAV:  43    -0.361255328515E+03   -0.99566E-04   -0.11418E-04  4530   0.907E-02    0.123E-01
DAV:  44    -0.361255482445E+03   -0.15393E-03   -0.58013E-04  4260   0.284E-01    0.113E-01
DAV:  45    -0.361255861462E+03   -0.37902E-03   -0.26677E-03  5295   0.476E-01    0.122E-01
DAV:  46    -0.361256103273E+03   -0.24181E-03   -0.59709E-04  4860   0.244E-01    0.116E-01
DAV:  47    -0.361256132704E+03   -0.29430E-04   -0.39891E-05  3720   0.376E-02    0.116E-01
DAV:  48    -0.361256072395E+03    0.60309E-04   -0.37368E-05  2640   0.877E-02    0.113E-01
DAV:  49    -0.361256160960E+03   -0.88565E-04   -0.19260E-04  3645   0.153E-01    0.103E-01
DAV:  50    -0.361256398774E+03   -0.23781E-03   -0.29382E-03  4905   0.495E-01    0.700E-02
DAV:  51    -0.361256572603E+03   -0.17383E-03   -0.10429E-03  5145   0.300E-01    0.742E-02
DAV:  52    -0.361256776020E+03   -0.20342E-03   -0.24095E-03  5370   0.483E-01    0.100E-01
DAV:  53    -0.361256901614E+03   -0.12559E-03   -0.21858E-04  4635   0.209E-01    0.707E-02
DAV:  54    -0.361257085771E+03   -0.18416E-03   -0.47484E-04  3975   0.208E-01    0.582E-02
DAV:  55    -0.361257187410E+03   -0.10164E-03   -0.21943E-04  3735   0.139E-01    0.566E-02
DAV:  56    -0.361257414730E+03   -0.22732E-03   -0.13978E-03  4725   0.319E-01    0.555E-02
DAV:  57    -0.361257649724E+03   -0.23499E-03   -0.32188E-03  5190   0.494E-01    0.571E-02
DAV:  58    -0.361257954094E+03   -0.30437E-03   -0.23809E-03  5310   0.439E-01    0.483E-02
DAV:  59    -0.361258254312E+03   -0.30022E-03   -0.25342E-03  5460   0.449E-01    0.459E-02
DAV:  60    -0.361258212646E+03    0.41665E-04   -0.49784E-04  4665   0.199E-01    0.443E-02
DAV:  61    -0.361258189402E+03    0.23245E-04   -0.27017E-05  3375   0.483E-02    0.447E-02
DAV:  62    -0.361258432026E+03   -0.24262E-03   -0.21528E-03  4650   0.429E-01    0.435E-02
DAV:  63    -0.361258373123E+03    0.58903E-04   -0.26065E-02  5775   0.142E+00    0.573E-02
DAV:  64    -0.361259324716E+03   -0.95159E-03   -0.17723E-03  5670   0.323E-01    0.385E-02
DAV:  65    -0.361259544509E+03   -0.21979E-03   -0.12652E-03  4635   0.326E-01    0.351E-02
DAV:  66    -0.361259646400E+03   -0.10189E-03   -0.14806E-04  4320   0.104E-01    0.335E-02
DAV:  67    -0.361259680886E+03   -0.34487E-04   -0.44707E-04  4170   0.213E-01    0.481E-02
DAV:  68    -0.361259786196E+03   -0.10531E-03   -0.43648E-03  5175   0.601E-01    0.570E-02
DAV:  69    -0.361259936531E+03   -0.15033E-03   -0.17245E-04  4860   0.136E-01    0.425E-02
DAV:  70    -0.361260028385E+03   -0.91854E-04   -0.51617E-03  5325   0.663E-01    0.480E-02
DAV:  71    -0.361260204155E+03   -0.17577E-03   -0.13983E-04  5130   0.895E-02    0.431E-02
DAV:  72    -0.361260223763E+03   -0.19608E-04   -0.14198E-03  4500   0.368E-01    0.308E-02
DAV:  73    -0.361260297049E+03   -0.73286E-04   -0.73404E-04  4665   0.248E-01    0.259E-02
DAV:  74    -0.361260344606E+03   -0.47557E-04   -0.74021E-04  4260   0.251E-01    0.241E-02
DAV:  75    -0.361260387671E+03   -0.43065E-04   -0.65880E-05  3960   0.781E-02    0.141E-02
DAV:  76    -0.361260397318E+03   -0.96467E-05   -0.14174E-03  4875   0.354E-01    0.194E-02
DAV:  77    -0.361260444514E+03   -0.47196E-04   -0.36557E-05  3885   0.536E-02    0.128E-02
DAV:  78    -0.361260450119E+03   -0.56047E-05   -0.73663E-04  4110   0.259E-01    0.163E-02
DAV:  79    -0.361260476000E+03   -0.25881E-04   -0.90326E-05  3420   0.885E-02    0.141E-02
DAV:  80    -0.361260425028E+03    0.50971E-04   -0.91998E-04  4425   0.309E-01    0.133E-02
DAV:  81    -0.361260474709E+03   -0.49681E-04   -0.90189E-04  4095   0.281E-01    0.919E-03
DAV:  82    -0.361260491351E+03   -0.16642E-04   -0.27755E-04  3735   0.151E-01    0.830E-03
DAV:  83    -0.361260503013E+03   -0.11662E-04   -0.26309E-05  2880   0.451E-02
   1 F= -.36126050E+03 E0= -.36126050E+03  d E =-.377567E-22  mag=     6.0000
```

Its density was then held while many empty bands were found on other meshes. ε₂ is the sum of the squared dipoles of all the vertical transitions at each energy, broadened by Gaussians of 0.1 eV, since tetrahedra need too much memory in so large a cell. This treats electrons and holes as independent, so it has no excitons, no local fields and no transitions that need a phonon. These are the optical run's main settings.

```
ENCUT = 600
NBANDS = 470
ISMEAR = 0
SIGMA = 0.1
ISPIN = 2
LDAU = True
LDAUL = -1 2 -1
LDAUU = 0.0 2.4 0.0
METAGGA = R2SCAN
LUSE_VDW = True
BPARAM = 11.95
CPARAM = 0.0093
ICHARG = 11
LOPTICS = True
OMEGAMAX = 120
NEDOS = 12001
CSHIFT = 1e-06
```

#### Convergence

On the 2×1×1 mesh VASP's real part begins with the static tensor:

```
  frequency dependent      REAL DIELECTRIC FUNCTION (independent particle, no local field effects) density-density
     E(ev)        X           Y           Z
    0.000000    4.412098    4.367526    4.547241
```

On the 3×2×2 mesh VASP's real part begins with the static tensor:

```
  frequency dependent      REAL DIELECTRIC FUNCTION (independent particle, no local field effects) density-density
     E(ev)        X           Y           Z
    0.000000    4.366330    4.360861    4.494610
```

| Mesh | Distinct points | Bands | Complete to (eV) | Least direct gap (eV) | ε₁(0) along x | Along y | Along z | Mean |
| --- | --- | --- | --- | --- | --- | --- | --- | --- |
| 2×1×1 | 2 | 480 | 23.13 | 2.494 | 4.412 | 4.367 | 4.546 | 4.442 |
| 3×2×2 | 8 | 480 | 22.92 | 2.494 | 4.366 | 4.360 | 4.494 | 4.407 |

A run is complete up to its top band's lowest level, measured from the valence top. VASP rounds the number of bands up to suit its processors, so two meshes can have unlike numbers. The finer mesh is the one used from here on. As a check, the static limit was also summed directly from the dipoles at the mesh's points, as ε = 1 + (8π e²/V) Σ w r²/ΔE, where r² is the squared dipole as a mean over x, y and z, with e² = 14.400 eV Å, V = 965.92 Å³ and w each point's weight with its spins. That gives 4.407, against 4.407 from VASP. Up to 20 eV, where both runs are complete, this sum is 4.377 on the coarser mesh and 4.342 on the finer. The table shows how this sum and the oscillator strengths build up with the transitions' energy.

| Up to (eV) | ε₁(0) so far | Electrons' worth of strength |
| --- | --- | --- |
| 3 | 1.164 | 0.91 |
| 4 | 1.558 | 4.26 |
| 5 | 1.884 | 8.93 |
| 6 | 2.291 | 17.63 |
| 7 | 2.641 | 27.94 |
| 8 | 2.946 | 39.95 |
| 9 | 3.231 | 54.33 |
| 10 | 3.468 | 69.30 |
| 12 | 3.845 | 100.95 |
| 14 | 4.091 | 129.74 |
| 16 | 4.220 | 149.79 |
| 18 | 4.294 | 164.68 |
| 20 | 4.342 | 176.86 |
| 22 | 4.371 | 185.67 |
| 24 | 4.388 | 191.79 |
| 26 | 4.396 | 195.23 |
| 28 | 4.399 | 196.81 |
| 30 | 4.400 | 197.81 |
| all | 4.407 | 206.36 |

A complete set of bands would give about the cell's 392 electrons, so 186 are missing, all in transitions above 22.92 eV. One electron's strength at the energy ΔE adds (4π e² ħ²/mV)/ΔE² = 1.43 eV²/ΔE² to the static permittivity. So the permittivity here is too low, by at most 186 × 1.43/22.92² = 0.50, and by less as far as those transitions lie higher.

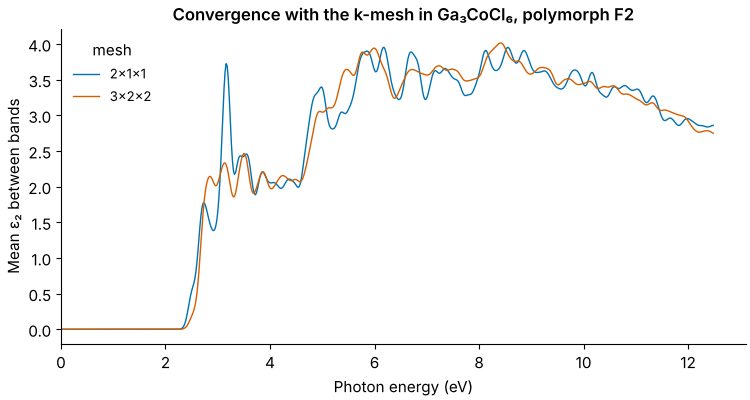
The mean ε₂ of transitions between bands on each k-mesh, as calculated, with no shift and no further smoothing.

#### The gap

The band edges were sought on the finer mesh and in a further run at the held density, at Γ and at the points where the band edges lay without a U. These are VASP's levels in eV round the gap, where the edges and the least direct gap lie.

```
 spin component 1
 k-point     1 :       0.0000    0.0000    0.0000
  band No.  band energies     occupation
    198       1.7111      1.00000
    199       1.8107      1.00000
    200       4.4918      0.00000
    201       4.5840      0.00000
 spin component 2
 k-point     1 :       0.0000    0.0000    0.0000
  band No.  band energies     occupation
    192       1.7074      1.00000
    193       1.7850      1.00000
    194       4.2788      0.00000
    195       4.4465      0.00000
```

So r²SCAN+rVV10+U has the valence top at Γ, spin 1 and the conduction bottom at Γ, spin 2, and its gap is 4.2788 − 1.8107 = 2.468 eV. The least direct gap is 2.494 eV, at Γ, spin 2.

A semilocal functional tends to make gaps too narrow, so the levels were calculated again in the hybrid HSE06, with no U. A gap needs fewer k-points than a spectrum does. It was run at 500 eV on a 2×2×1 mesh, with the points where the band edges lay without a U added at no weight where the mesh lacks them. r²SCAN+U was run first with the same settings and no rVV10, to give the starting orbitals and a gap to compare with.

```
 spin component 1
 k-point     1 :       0.0000    0.0000    0.0000
  band No.  band energies     occupation
    198       1.7228      1.00000
    199       1.8243      1.00000
    200       4.5126      0.00000
    201       4.6067      0.00000
 k-point     2 :       0.5000    0.0000    0.0000
  band No.  band energies     occupation
    198       1.6563      1.00000
    199       1.7018      1.00000
    200       4.5132      0.00000
    201       4.7114      0.00000
 k-point     3 :       0.0000    0.5000    0.0000
  band No.  band energies     occupation
    198       1.7002      1.00000
    199       1.7450      1.00000
    200       4.6240      0.00000
    201       4.7372      0.00000
 k-point     4 :       0.5000    0.5000    0.0000
  band No.  band energies     occupation
    198       1.6880      1.00000
    199       1.8403      1.00000
    200       4.5855      0.00000
    201       4.7660      0.00000
 k-point     5 :       0.5000    0.3333    0.0000
  band No.  band energies     occupation
    198       1.6810      1.00000
    199       1.8087      1.00000
    200       4.6086      0.00000
    201       4.7216      0.00000
 spin component 2
 k-point     1 :       0.0000    0.0000    0.0000
  band No.  band energies     occupation
    192       1.7181      1.00000
    193       1.7989      1.00000
    194       4.2881      0.00000
    195       4.4509      0.00000
 k-point     2 :       0.5000    0.0000    0.0000
  band No.  band energies     occupation
    192       1.5669      1.00000
    193       1.6948      1.00000
    194       4.2942      0.00000
    195       4.4700      0.00000
 k-point     3 :       0.0000    0.5000    0.0000
  band No.  band energies     occupation
    192       1.6116      1.00000
    193       1.7568      1.00000
    194       4.3046      0.00000
    195       4.4553      0.00000
 k-point     4 :       0.5000    0.5000    0.0000
  band No.  band energies     occupation
    192       1.6981      1.00000
    193       1.8027      1.00000
    194       4.3081      0.00000
    195       4.4609      0.00000
 k-point     5 :       0.5000    0.3333    0.0000
  band No.  band energies     occupation
    192       1.6890      1.00000
    193       1.7734      1.00000
    194       4.3069      0.00000
    195       4.4655      0.00000
```

Its gap is 4.2881 − 1.8403 = 2.448 eV, and its least direct gap among these few points 2.489 eV. The hybrid then took these settings and cycles.

```
ENCUT = 500
NBANDS = 224
ISPIN = 2
GGA = PE
LHFCALC = True
HFSCREEN = 0.20787
PRECFOCK = Fast
```

```
       N       E                     dE             d eps       ncg     rms          rms(c)
DAV:   1    -0.178641776623E+03   -0.17864E+03   -0.47759E+00  8096   0.237E+01    0.497E+00
DAV:   2    -0.178799201743E+03   -0.15743E+00   -0.15208E+00  8400   0.872E+00    0.621E+00
DAV:   3    -0.178807516050E+03   -0.83143E-02   -0.13146E-01  8464   0.398E+00    0.606E+00
DAV:   4    -0.178811283150E+03   -0.37671E-02   -0.21521E-02  6672   0.101E+00    0.501E+00
DAV:   5    -0.178813339101E+03   -0.20560E-02   -0.67670E-03  4720   0.123E+00    0.399E+00
DAV:   6    -0.178814802770E+03   -0.14637E-02   -0.27690E-03  3520   0.788E-01    0.303E+00
DAV:   7    -0.178815930722E+03   -0.11280E-02   -0.34201E-03  3568   0.560E-01    0.234E+00
DAV:   8    -0.178816721412E+03   -0.79069E-03   -0.28517E-03  3376   0.557E-01    0.194E+00
DAV:   9    -0.178817284791E+03   -0.56338E-03   -0.17419E-03  2928   0.404E-01    0.150E+00
DAV:  10    -0.178817615036E+03   -0.33024E-03   -0.82535E-04  2688   0.434E-01
   1 F= -.17881762E+03 E0= -.17881762E+03  d E =-.531076E-65  mag=     6.0000
```

These are its levels at every point that was run.

```
 spin component 1
 k-point     1 :       0.0000    0.0000    0.0000
  band No.  band energies     occupation
    198       1.3132      1.00000
    199       1.5388      1.00000
    200       4.8330      0.00000
    201       4.9369      0.00000
 k-point     2 :       0.5000    0.0000    0.0000
  band No.  band energies     occupation
    198       1.2451      1.00000
    199       1.3128      1.00000
    200       4.8490      0.00000
    201       5.0388      0.00000
 k-point     3 :       0.0000    0.5000    0.0000
  band No.  band energies     occupation
    198       1.3360      1.00000
    199       1.3586      1.00000
    200       4.9427      0.00000
    201       5.1235      0.00000
 k-point     4 :       0.5000    0.5000    0.0000
  band No.  band energies     occupation
    198       1.1747      1.00000
    199       1.5624      1.00000
    200       4.9132      0.00000
    201       5.1294      0.00000
 k-point     5 :       0.5000    0.3333    0.0000
  band No.  band energies     occupation
    198       1.1582      1.00000
    199       1.5218      1.00000
    200       4.9366      0.00000
    201       5.0740      0.00000
 spin component 2
 k-point     1 :       0.0000    0.0000    0.0000
  band No.  band energies     occupation
    192       1.3137      1.00000
    193       1.5220      1.00000
    194       4.6712      0.00000
    195       4.8074      0.00000
 k-point     2 :       0.5000    0.0000    0.0000
  band No.  band energies     occupation
    192       1.2518      1.00000
    193       1.2705      1.00000
    194       4.6891      0.00000
    195       4.8299      0.00000
 k-point     3 :       0.0000    0.5000    0.0000
  band No.  band energies     occupation
    192       1.3177      1.00000
    193       1.3693      1.00000
    194       4.7020      0.00000
    195       4.8211      0.00000
 k-point     4 :       0.5000    0.5000    0.0000
  band No.  band energies     occupation
    192       1.1871      1.00000
    193       1.5337      1.00000
    194       4.7106      0.00000
    195       4.8247      0.00000
 k-point     5 :       0.5000    0.3333    0.0000
  band No.  band energies     occupation
    192       1.1776      1.00000
    193       1.4962      1.00000
    194       4.7095      0.00000
    195       4.8299      0.00000
```

The valence top lies at (0.5, 0.5, 0) in spin 1 and the conduction bottom at Γ in spin 2, so the gap is 4.6712 − 1.5624 = 3.109 eV. Among these points the least direct gap is 3.149 eV, at Γ. At the same settings the hybrid thus changes the gap by +0.661 eV. Those settings, with no rVV10, a lower cutoff and fewer points, take the gap from r²SCAN+rVV10+U's 2.468 to 2.448 eV, which no error bar here covers. Against the gap of the spectrum's own bands, HSE06's lies 3.1088 − 2.4681 = 0.6407 eV higher. Moving all their empty levels up by that puts their least direct gap at 2.494 + 0.641 = 3.13 eV.

These are the gaps within each spin, from the levels of those two runs.

| Spin | r²SCAN+U (eV) | HSE06 (eV) | Change |
| --- | --- | --- | --- |
| 1 | 2.672 | 3.271 | +0.599 |
| 2 | 2.486 | 3.138 | +0.652 |

For an error bar both were run again on a 2×1×1 mesh. First r²SCAN+U, then HSE06:

```
 spin component 1
 k-point     1 :       0.0000    0.0000    0.0000
  band No.  band energies     occupation
    198       1.7336      1.00000
    199       1.8294      1.00000
    200       4.5168      0.00000
    201       4.6114      0.00000
 spin component 2
 k-point     1 :       0.0000    0.0000    0.0000
  band No.  band energies     occupation
    192       1.7277      1.00000
    193       1.8069      1.00000
    194       4.2990      0.00000
    195       4.4683      0.00000
```

```
 spin component 1
 k-point     1 :       0.0000    0.0000    0.0000
  band No.  band energies     occupation
    198       1.3146      1.00000
    199       1.5391      1.00000
    200       4.8440      0.00000
    201       4.9566      0.00000
 spin component 2
 k-point     1 :       0.0000    0.0000    0.0000
  band No.  band energies     occupation
    192       1.3145      1.00000
    193       1.5216      1.00000
    194       4.6675      0.00000
    195       4.8344      0.00000
```

Here the gaps are 4.2990 − 1.8294 = 2.470 eV and 4.6675 − 1.5391 = 3.128 eV, so the hybrid's change is +0.659 eV. HSE06's gaps on the two meshes differ by |3.1088 − 3.1284| = 0.0196 eV.

Spin–orbit coupling was left out, since without a U no p, d or f shell of arsenic or a heavier element makes up 5% of either band edge.

#### Which transitions are allowed

A transition's oscillator strength along an axis is f = ΔE |r|² / (ħ²/2m), with r the dipole between its two states, read from VASP's file WAVEDER. It is added up over degenerate levels, for one spin. ħ²/2m is 3.810 eV Å². Here and below, physical constants are CODATA's. V1 is the highest filled band and C1 the lowest empty one. Here a transition counts as allowed if f reaches 0.05 along some axis, as forbidden if it stays under 0.001, and as weak in between. These are the lowest at the points of the further run, among those from at most the 11 highest filled bands to at most the 7 lowest empty ones, with r²SCAN+rVV10+U's own energies.

At Γ:

| ΔE (eV) | Spin | From | To | r² along x, y, z (Å²) | f along x | f along y | f along z | Kind |
| --- | --- | --- | --- | --- | --- | --- | --- | --- |
| 2.494 | 2 | V1 (Cl p 33%, Ga s 25% and Co d 24%) | C1 (Co d 81% and Ga s 13%) | 0.0079, 0.0009, 0.7431 | 0.0052 | 0.0006 | 0.4864 | allowed |
| 2.571 | 2 | V2 (Co d 45%, Cl p 25% and Ga s 20%) | C1 (Co d 81% and Ga s 13%) | 0.0164, 0.0001, 0.2422 | 0.0111 | 0.0001 | 0.1635 | allowed |
| 2.662 | 2 | V1 (Cl p 33%, Ga s 25% and Co d 24%) | C2 (Co d 92%) | 0.0020, 0.0656, 0.0235 | 0.0014 | 0.0458 | 0.0164 | weak |
| 2.681 | 1 | V1 (Cl p 35%, Ga s 25% and Co d 21%) | C1 (Ga s 48%, Co d 33% and Cl p 11%) | 0.0767, 0.1203, 1.5896 | 0.0540 | 0.0847 | 1.1186 | allowed |
| 2.736 | 2 | V1 (Cl p 33%, Ga s 25% and Co d 24%) | C3 (Ga s 43%, Co d 40% and Cl p 11%) | 0.0205, 0.0594, 0.4196 | 0.0147 | 0.0426 | 0.3013 | allowed |
| 2.739 | 2 | V2 (Co d 45%, Cl p 25% and Ga s 20%) | C2 (Co d 92%) | 0.0010, 0.0201, 0.0299 | 0.0007 | 0.0145 | 0.0215 | weak |
| 2.773 | 1 | V1 (Cl p 35%, Ga s 25% and Co d 21%) | C2 (Ga s 49%, Co d 31% and Cl p 11%) | 0.0473, 0.0002, 0.6446 | 0.0345 | 0.0002 | 0.4692 | allowed |
| 2.781 | 1 | V2 (Co d 51%, Cl p 23% and Ga s 17%) | C1 (Ga s 48%, Co d 33% and Cl p 11%) | 0.0092, 0.0121, 0.1116 | 0.0067 | 0.0088 | 0.0814 | allowed |
| 2.813 | 2 | V2 (Co d 45%, Cl p 25% and Ga s 20%) | C3 (Ga s 43%, Co d 40% and Cl p 11%) | 0.0040, 0.0429, 0.1043 | 0.0030 | 0.0317 | 0.0770 | allowed |
| 2.847 | 2 | V3 (Co d 66%, Cl p 18% and Ga s 10%) | C1 (Co d 81% and Ga s 13%) | 0.0098, 0.0002, 0.0170 | 0.0073 | 0.0001 | 0.0127 | weak |
| 2.859 | 2 | V1 (Cl p 33%, Ga s 25% and Co d 24%) | C4 (Co d 58% and Ga s 29%) | 0.0820, 0.0363, 0.6093 | 0.0615 | 0.0272 | 0.4572 | allowed |
| 2.873 | 1 | V2 (Co d 51%, Cl p 23% and Ga s 17%) | C2 (Ga s 49%, Co d 31% and Cl p 11%) | 0.0472, 0.0004, 0.0436 | 0.0356 | 0.0003 | 0.0329 | weak |

At (0.5, 0.333, 0):

| ΔE (eV) | Spin | From | To | r² along x, y, z (Å²) | f along x | f along y | f along z | Kind |
| --- | --- | --- | --- | --- | --- | --- | --- | --- |
| 2.546 | 2 | V1 (Cl p 35%, Ga s 27% and Co d 18%) | C1 (Co d 88%) | 0.0064, 0.0068, 0.4128 | 0.0043 | 0.0046 | 0.2758 | allowed |
| 2.621 | 2 | V2 (Co d 62%, Cl p 21% and Ga s 11%) | C1 (Co d 88%) | 0.0065, 0.0010, 0.0602 | 0.0045 | 0.0007 | 0.0414 | weak |
| 2.698 | 2 | V1 (Cl p 35%, Ga s 27% and Co d 18%) | C2 (Co d 93%) | 0.0019, 0.0074, 0.0028 | 0.0013 | 0.0052 | 0.0020 | weak |
| 2.774 | 2 | V2 (Co d 62%, Cl p 21% and Ga s 11%) | C2 (Co d 93%) | 0.0314, 0.0706, 0.0116 | 0.0229 | 0.0514 | 0.0085 | allowed |
| 2.795 | 1 | V1 (Cl p 34%, Ga s 26% and Co d 20%) | C1 (Ga s 47%, Co d 34% and Cl p 12%) | 0.0939, 0.0460, 1.8554 | 0.0689 | 0.0338 | 1.3613 | allowed |
| 2.816 | 2 | V1 (Cl p 35%, Ga s 27% and Co d 18%) | C3 (Co d 67% and Ga s 21%) | 0.0810, 0.0165, 0.7245 | 0.0599 | 0.0122 | 0.5354 | allowed |
| 2.874 | 2 | V3 (Co d 59%, Cl p 20% and Ga s 13%) | C1 (Co d 88%) | 0.0018, 0.0061, 0.0029 | 0.0013 | 0.0046 | 0.0022 | weak |
| 2.879 | 2 | V1 (Cl p 35%, Ga s 27% and Co d 18%) | C4 (Co d 62% and Ga s 26%) | 0.0180, 0.1039, 0.4896 | 0.0136 | 0.0785 | 0.3699 | allowed |
| 2.892 | 2 | V2 (Co d 62%, Cl p 21% and Ga s 11%) | C3 (Co d 67% and Ga s 21%) | 0.0043, 0.0123, 0.0442 | 0.0033 | 0.0094 | 0.0336 | weak |
| 2.909 | 1 | V1 (Cl p 34%, Ga s 26% and Co d 20%) | C2 (Ga s 52%, Co d 28% and Cl p 15%) | 0.0082, 0.0088, 0.1121 | 0.0062 | 0.0067 | 0.0856 | allowed |
| 2.917 | 1 | V2 (Co d 65% and Cl p 20%) | C1 (Ga s 47%, Co d 34% and Cl p 12%) | 0.0102, 0.0028, 0.0003 | 0.0078 | 0.0021 | 0.0002 | weak |
| 2.954 | 2 | V2 (Co d 62%, Cl p 21% and Ga s 11%) | C4 (Co d 62% and Ga s 26%) | 0.0468, 0.0049, 0.0319 | 0.0363 | 0.0038 | 0.0247 | weak |

The lowest transition, at Γ, goes from Cl p 33%, Ga s 25% and Co d 24% to Co d 81% and Ga s 13%. It is allowed, with f = 0.486 along z.

#### The spectrum

These are rows of VASP's imaginary part, every 0.1 eV and then every 0.5, on the 3×2×2 mesh, from just under the gap, before any shift.

```
  frequency dependent IMAGINARY DIELECTRIC FUNCTION (independent particle, no local field effects) density-density
     E(ev)      X         Y         Z
    2.200000    0.000000    0.000000    0.000040
    2.300000    0.000078    0.000023    0.005801
    2.400000    0.002886    0.000872    0.127626
    2.500000    0.028466    0.009894    0.520925
    2.600000    0.099843    0.098342    1.199674
    2.700000    0.307273    0.376606    3.556601
    2.800000    0.730975    0.545967    5.063007
    2.900000    1.117918    0.593966    4.640283
    3.000000    1.693525    1.009310    3.430079
    3.100000    2.534738    2.013216    2.425474
    3.200000    2.577845    2.429113    1.471380
    3.300000    1.693442    2.332323    1.521472
    3.400000    1.748459    3.009209    1.756995
    3.500000    2.224881    3.388050    1.834462
    3.600000    2.345433    2.658847    1.456911
    3.700000    2.457622    1.969291    1.315023
    3.800000    2.683233    1.861958    1.792350
    3.900000    3.177325    1.485844    1.854432
    4.000000    3.219808    1.263242    1.470459
    4.100000    3.315431    1.463856    1.304850
    4.200000    3.596881    1.555068    1.281045
    4.300000    3.580250    1.529589    1.289886
    4.400000    3.151787    1.500996    1.578708
    4.500000    2.727280    1.685596    1.882778
    4.600000    2.272047    1.794277    2.214050
    4.700000    2.067988    2.196109    2.696423
    4.800000    2.267131    2.769143    2.955701
    4.900000    2.721417    3.243659    2.992528
    5.000000    2.784837    3.384717    2.993116
    5.100000    2.686554    3.305256    3.324958
    5.200000    2.663721    3.232256    3.420181
    5.300000    3.098609    3.362813    3.481733
    5.400000    3.335835    3.699905    3.751952
    5.500000    3.170151    3.838068    3.903924
    5.600000    2.966495    4.034513    3.681099
    5.700000    3.141002    4.702893    3.459574
    5.800000    3.297414    4.795194    3.517627
    5.900000    3.256784    4.650650    3.736681
    6.000000    3.465899    4.612842    3.767962
    6.100000    3.513201    4.306487    3.545354
    6.200000    3.604586    3.944292    3.276487
    6.300000    3.603318    3.573057    2.941904
    6.400000    3.473049    3.370492    2.895100
    6.500000    3.439302    3.487308    3.254036
    6.600000    3.389766    3.757649    3.542224
    6.700000    3.452153    3.832777    3.652210
    6.800000    3.468842    3.826270    3.538958
    6.900000    3.411473    3.696485    3.636589
    7.000000    3.371763    3.645510    3.722751
    7.100000    3.548597    3.749954    3.549058
    7.200000    3.632114    3.944196    3.470393
    7.300000    3.530265    4.111427    3.374503
    7.400000    3.520653    4.169012    3.221625
    7.500000    3.653456    4.098240    3.183327
    7.600000    3.527414    4.055408    3.225595
    7.700000    3.343598    3.988133    3.169306
    7.800000    3.195916    3.984395    3.272088
    7.900000    3.101710    3.962502    3.445253
    8.000000    3.192717    3.871016    3.567138
    8.100000    3.310963    4.001703    3.833136
    8.200000    3.474865    4.182567    3.964264
    8.300000    3.613642    4.262708    3.970056
    8.400000    3.766321    4.209010    4.080462
    8.500000    3.721001    3.975213    4.128217
    8.600000    3.574927    3.874670    3.950770
    8.700000    3.598874    3.856829    3.816298
    8.800000    3.721102    3.785647    3.720801
    8.900000    3.603952    3.628218    3.645824
    9.000000    3.685121    3.548289    3.499916
    9.100000    3.858812    3.621556    3.414152
    9.200000    3.839228    3.729625    3.477621
    9.300000    3.786526    3.658655    3.532743
    9.400000    3.701325    3.562777    3.431152
    9.500000    3.673620    3.366650    3.246455
    9.600000    3.742073    3.356304    3.332539
    9.700000    3.737915    3.397598    3.437140
    9.800000    3.639138    3.342633    3.458161
    9.900000    3.501909    3.175132    3.597362
   10.000000    3.449993    3.218626    3.656295
   10.100000    3.471835    3.407287    3.535926
   10.200000    3.527112    3.387315    3.386234
   10.300000    3.516929    3.297869    3.311354
   10.400000    3.637054    3.278785    3.283588
   10.500000    3.694241    3.275494    3.240344
   10.600000    3.688941    3.296823    3.231983
   10.700000    3.537122    3.308314    3.122395
   10.800000    3.452585    3.331276    3.112907
   10.900000    3.386192    3.301165    3.161899
   11.000000    3.343356    3.233603    3.109639
   11.100000    3.328982    3.177948    3.075415
   11.200000    3.258408    3.106814    3.076759
   11.300000    3.109920    3.211172    3.199542
   11.400000    2.944279    3.180637    3.219175
   11.500000    2.875664    3.125354    3.211320
   11.600000    2.877440    3.148939    3.181555
   11.700000    2.861387    3.164653    3.087150
   11.800000    2.841535    3.150357    3.035164
   11.900000    2.861137    3.071399    3.047880
   12.000000    2.803060    2.941637    3.022108
   12.100000    2.753087    2.799970    2.885728
   12.200000    2.649522    2.809141    2.857294
   12.300000    2.625025    2.818278    2.880468
   12.400000    2.727188    2.686965    2.923821
   12.500000    2.757651    2.601724    2.872338
   13.000000    2.560159    2.557079    2.499697
   13.500000    2.244093    2.228188    2.255891
   14.000000    2.002687    2.053984    1.962313
   14.500000    1.724082    1.718694    1.744709
   15.000000    1.471250    1.438386    1.524219
   15.500000    1.305586    1.244483    1.293800
   16.000000    1.112054    1.084951    1.160535
   16.500000    1.107731    1.012121    1.071536
   17.000000    1.063937    0.931671    0.999367
   17.500000    0.944667    0.847054    0.904618
   18.000000    0.879897    0.803885    0.866704
   18.500000    0.821611    0.784674    0.793568
   19.000000    0.740393    0.703535    0.745212
   19.500000    0.655454    0.630560    0.684471
   20.000000    0.581340    0.575349    0.581436
   20.500000    0.530611    0.503348    0.521385
   21.000000    0.471756    0.444252    0.460215
   21.500000    0.417856    0.401294    0.426662
   22.000000    0.396682    0.381463    0.399362
   22.500000    0.343779    0.331973    0.344197
```

Every transition under 30 eV was moved up by the 0.641 eV that brings the gap to HSE06's, with its dipole kept, and ε₁ was found again. That takes the mean static permittivity from 4.41 to 4.10, with principal values from 4.05 to 4.17.

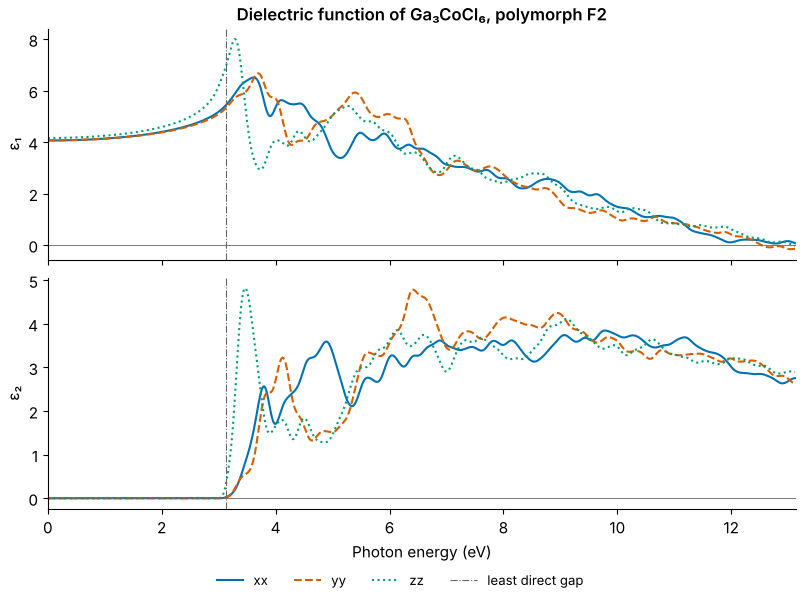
The real (top) and imaginary (bottom) diagonal parts of the dielectric tensor from independent transitions in r²SCAN+rVV10+U, moved up by 0.64 eV to HSE06's gap, smoothed by 0.05 eV.

The table gives the tensor that results, in the axes above, each value as a mean over 0.02 eV. The complex index is n + ik = √ε, the absorption coefficient is α = 4πk/λ, and the reflectance face on is |(√ε − 1)/(√ε + 1)|². In the table n, k and α are those of the mean of the tensor's diagonal, and R is the mean over its three principal polarisations.

| Energy (eV) | ε₁ xx | ε₁ yy | ε₁ zz | ε₁ xy | ε₁ xz | ε₁ yz | ε₂ xx | ε₂ yy | ε₂ zz | ε₂ xy | ε₂ xz | ε₂ yz | n | k | α (1/µm) | R (%) |
| --- | --- | --- | --- | --- | --- | --- | --- | --- | --- | --- | --- | --- | --- | --- | --- | --- |
| 0.0 | 4.06 | 4.07 | 4.16 | 0.01 | 0.00 | 0.03 | 0.00 | 0.00 | 0.00 | 0.00 | 0.00 | 0.00 | 2.024 | 0.000 | 0.00 | 11.5 |
| 0.5 | 4.08 | 4.08 | 4.18 | 0.01 | 0.00 | 0.04 | 0.00 | 0.00 | 0.00 | 0.00 | 0.00 | 0.00 | 2.029 | 0.000 | 0.00 | 11.5 |
| 1.0 | 4.14 | 4.13 | 4.25 | 0.01 | 0.00 | 0.04 | 0.00 | 0.00 | 0.00 | 0.00 | 0.00 | 0.00 | 2.043 | 0.000 | 0.00 | 11.7 |
| 1.5 | 4.24 | 4.23 | 4.37 | 0.01 | 0.01 | 0.04 | 0.00 | 0.00 | 0.00 | 0.00 | 0.00 | 0.00 | 2.069 | 0.000 | 0.00 | 12.1 |
| 2.0 | 4.40 | 4.38 | 4.59 | 0.01 | 0.02 | 0.05 | 0.00 | 0.00 | 0.00 | 0.00 | 0.00 | 0.00 | 2.111 | 0.000 | 0.00 | 12.7 |
| 2.2 | 4.49 | 4.46 | 4.71 | 0.01 | 0.02 | 0.05 | 0.00 | 0.00 | 0.00 | 0.00 | 0.00 | 0.00 | 2.134 | 0.000 | 0.00 | 13.1 |
| 2.3 | 4.54 | 4.51 | 4.79 | 0.01 | 0.03 | 0.06 | 0.00 | 0.00 | 0.00 | 0.00 | 0.00 | 0.00 | 2.148 | 0.000 | 0.00 | 13.3 |
| 2.4 | 4.60 | 4.56 | 4.88 | 0.02 | 0.03 | 0.06 | 0.00 | 0.00 | 0.00 | 0.00 | 0.00 | 0.00 | 2.164 | 0.000 | 0.00 | 13.5 |
| 2.5 | 4.66 | 4.62 | 4.99 | 0.02 | 0.04 | 0.07 | 0.00 | 0.00 | 0.00 | 0.00 | 0.00 | 0.00 | 2.181 | 0.000 | 0.00 | 13.8 |
| 2.6 | 4.74 | 4.69 | 5.11 | 0.02 | 0.05 | 0.07 | 0.00 | 0.00 | 0.00 | 0.00 | 0.00 | 0.00 | 2.201 | 0.000 | 0.00 | 14.1 |
| 2.7 | 4.82 | 4.77 | 5.26 | 0.02 | 0.06 | 0.08 | 0.00 | 0.00 | 0.00 | 0.00 | 0.00 | 0.00 | 2.225 | 0.000 | 0.00 | 14.4 |
| 2.8 | 4.92 | 4.86 | 5.46 | 0.02 | 0.08 | 0.10 | 0.00 | 0.00 | 0.00 | 0.00 | 0.00 | 0.00 | 2.254 | 0.000 | 0.00 | 14.8 |
| 2.9 | 5.03 | 4.96 | 5.73 | 0.03 | 0.11 | 0.11 | 0.00 | 0.00 | 0.00 | 0.00 | 0.00 | 0.00 | 2.290 | 0.000 | 0.00 | 15.3 |
| 3.0 | 5.18 | 5.09 | 6.16 | 0.03 | 0.16 | 0.14 | 0.00 | 0.00 | 0.00 | 0.00 | 0.00 | 0.00 | 2.340 | 0.000 | 0.00 | 16.0 |
| 3.1 | 5.37 | 5.26 | 6.76 | 0.04 | 0.23 | 0.19 | 0.00 | 0.00 | 0.00 | 0.00 | 0.00 | 0.00 | 2.408 | 0.000 | 0.00 | 17.0 |
| 3.2 | 5.62 | 5.50 | 7.48 | 0.07 | 0.39 | 0.34 | 0.06 | 0.04 | 0.83 | 0.01 | 0.08 | 0.02 | 2.491 | 0.063 | 2.04 | 18.1 |
| 3.3 | 5.94 | 5.78 | 8.31 | 0.09 | 0.60 | 0.44 | 0.20 | 0.26 | 2.56 | 0.06 | 0.47 | 0.31 | 2.591 | 0.194 | 6.50 | 19.8 |
| 3.4 | 6.26 | 5.85 | 6.86 | 0.08 | 0.22 | 0.24 | 0.54 | 0.50 | 4.71 | 0.10 | 1.04 | 0.56 | 2.542 | 0.377 | 13.00 | 20.6 |
| 3.5 | 6.40 | 5.98 | 4.70 | 0.05 | -0.48 | -0.02 | 0.96 | 0.56 | 4.91 | 0.19 | 1.04 | 0.69 | 2.426 | 0.442 | 15.67 | 20.6 |
| 3.6 | 6.54 | 6.41 | 3.37 | -0.13 | -0.94 | -0.38 | 1.42 | 0.75 | 3.87 | 0.28 | 0.58 | 0.68 | 2.371 | 0.425 | 15.49 | 20.0 |
| 3.7 | 6.43 | 6.80 | 2.89 | -0.38 | -0.94 | -0.76 | 2.19 | 1.54 | 2.89 | 0.07 | 0.00 | 0.31 | 2.364 | 0.467 | 17.50 | 19.1 |
| 3.8 | 5.55 | 6.27 | 3.03 | -0.20 | -0.55 | -0.52 | 2.74 | 2.44 | 1.75 | -0.24 | -0.34 | -0.18 | 2.281 | 0.506 | 19.51 | 16.8 |
| 3.9 | 4.84 | 5.68 | 3.81 | -0.07 | -0.22 | -0.30 | 2.04 | 2.38 | 1.41 | -0.16 | -0.10 | -0.10 | 2.229 | 0.435 | 17.21 | 15.8 |
| 4.0 | 5.40 | 5.82 | 4.10 | -0.03 | -0.45 | -0.31 | 1.58 | 2.66 | 1.69 | -0.26 | 0.07 | -0.20 | 2.300 | 0.430 | 17.42 | 16.8 |
| 4.1 | 5.70 | 5.12 | 4.04 | 0.23 | -0.57 | -0.04 | 2.06 | 3.32 | 1.81 | -0.22 | -0.23 | -0.15 | 2.286 | 0.524 | 21.79 | 17.4 |
| 4.2 | 5.52 | 4.04 | 3.78 | 0.23 | -0.30 | -0.27 | 2.30 | 3.06 | 1.69 | 0.07 | -0.34 | 0.11 | 2.177 | 0.540 | 22.97 | 16.2 |
| 4.3 | 5.46 | 3.85 | 4.11 | 0.02 | -0.26 | -0.47 | 2.42 | 2.13 | 1.24 | 0.04 | -0.16 | -0.22 | 2.161 | 0.447 | 19.46 | 15.0 |
| 4.4 | 5.50 | 4.09 | 4.52 | 0.12 | -0.46 | -0.26 | 2.56 | 1.92 | 1.60 | 0.00 | -0.19 | -0.49 | 2.217 | 0.457 | 20.38 | 15.9 |
| 4.5 | 5.48 | 4.03 | 4.22 | 0.04 | -0.42 | 0.03 | 3.02 | 1.67 | 1.92 | 0.13 | -0.51 | -0.52 | 2.197 | 0.502 | 22.89 | 16.0 |
| 4.6 | 5.01 | 4.31 | 3.97 | -0.04 | -0.19 | 0.22 | 3.24 | 1.29 | 1.62 | 0.07 | -0.51 | -0.32 | 2.157 | 0.475 | 22.14 | 15.4 |
| 4.7 | 4.84 | 4.73 | 4.17 | -0.11 | -0.18 | 0.18 | 3.24 | 1.38 | 1.34 | 0.04 | -0.53 | -0.17 | 2.187 | 0.453 | 21.60 | 15.8 |
| 4.8 | 4.66 | 4.80 | 4.43 | -0.12 | -0.05 | 0.15 | 3.46 | 1.54 | 1.29 | -0.13 | -0.63 | -0.15 | 2.204 | 0.476 | 23.16 | 16.3 |
| 4.9 | 4.14 | 4.86 | 4.70 | 0.04 | 0.13 | 0.15 | 3.66 | 1.54 | 1.27 | -0.21 | -0.62 | -0.09 | 2.192 | 0.491 | 24.40 | 16.6 |
| 5.0 | 3.58 | 5.02 | 5.07 | 0.15 | 0.30 | 0.09 | 3.36 | 1.50 | 1.44 | -0.10 | -0.58 | -0.07 | 2.188 | 0.479 | 24.28 | 16.7 |
| 5.1 | 3.38 | 5.30 | 5.24 | 0.09 | 0.50 | 0.08 | 2.91 | 1.60 | 1.78 | -0.06 | -0.41 | -0.09 | 2.206 | 0.476 | 24.59 | 16.7 |
| 5.2 | 3.39 | 5.46 | 5.37 | 0.13 | 0.51 | 0.11 | 2.44 | 1.74 | 2.03 | -0.14 | -0.12 | -0.11 | 2.226 | 0.465 | 24.52 | 16.5 |
| 5.3 | 3.74 | 5.82 | 5.43 | 0.29 | 0.31 | 0.11 | 2.10 | 1.97 | 2.50 | -0.12 | 0.01 | -0.02 | 2.286 | 0.479 | 25.74 | 17.1 |
| 5.4 | 4.22 | 5.97 | 5.18 | 0.39 | 0.26 | -0.06 | 2.13 | 2.54 | 2.89 | 0.00 | -0.09 | -0.07 | 2.327 | 0.541 | 29.62 | 18.0 |
| 5.5 | 4.43 | 5.78 | 4.90 | 0.41 | 0.36 | -0.01 | 2.58 | 3.10 | 3.01 | 0.23 | 0.00 | -0.31 | 2.329 | 0.622 | 34.70 | 18.7 |
| 5.6 | 4.17 | 5.31 | 4.76 | 0.28 | 0.25 | 0.20 | 2.80 | 3.39 | 2.98 | 0.35 | 0.18 | -0.36 | 2.279 | 0.670 | 38.03 | 18.6 |
| 5.7 | 4.05 | 5.04 | 4.85 | 0.20 | 0.08 | 0.43 | 2.73 | 3.30 | 3.17 | 0.45 | 0.15 | -0.32 | 2.260 | 0.679 | 39.21 | 18.5 |
| 5.8 | 4.16 | 4.95 | 4.59 | 0.02 | 0.00 | 0.54 | 2.62 | 3.26 | 3.43 | 0.52 | 0.09 | -0.03 | 2.246 | 0.691 | 40.63 | 18.4 |
| 5.9 | 4.40 | 5.06 | 4.44 | -0.19 | -0.04 | 0.45 | 2.90 | 3.27 | 3.43 | 0.57 | -0.06 | 0.13 | 2.265 | 0.706 | 42.22 | 18.9 |
| 6.0 | 4.16 | 5.11 | 4.41 | -0.50 | 0.12 | 0.30 | 3.30 | 3.57 | 3.61 | 0.39 | -0.12 | 0.26 | 2.270 | 0.770 | 46.82 | 19.6 |
| 6.1 | 3.79 | 4.94 | 4.08 | -0.51 | 0.14 | 0.14 | 3.26 | 3.79 | 3.88 | -0.01 | 0.04 | 0.17 | 2.223 | 0.820 | 50.67 | 19.6 |
| 6.2 | 3.71 | 4.91 | 3.63 | -0.22 | 0.03 | 0.17 | 3.03 | 3.90 | 3.81 | -0.11 | 0.00 | 0.08 | 2.181 | 0.821 | 51.59 | 19.2 |
| 6.3 | 3.93 | 4.94 | 3.53 | -0.19 | 0.05 | 0.21 | 3.03 | 4.42 | 3.50 | -0.01 | -0.02 | 0.07 | 2.196 | 0.831 | 53.08 | 19.4 |
| 6.4 | 3.85 | 4.23 | 3.61 | -0.20 | 0.00 | 0.28 | 3.30 | 4.87 | 3.48 | -0.06 | -0.05 | 0.04 | 2.167 | 0.896 | 58.14 | 19.9 |
| 6.5 | 3.72 | 3.72 | 3.59 | -0.19 | 0.04 | 0.47 | 3.24 | 4.66 | 3.64 | -0.10 | -0.15 | 0.14 | 2.121 | 0.906 | 59.72 | 19.7 |
| 6.6 | 3.77 | 3.43 | 3.31 | -0.07 | 0.17 | 0.48 | 3.38 | 4.63 | 3.78 | -0.16 | -0.16 | 0.52 | 2.094 | 0.938 | 62.76 | 19.9 |
| 6.7 | 3.60 | 3.00 | 2.99 | -0.05 | 0.22 | 0.10 | 3.50 | 4.48 | 3.66 | -0.03 | -0.06 | 0.76 | 2.027 | 0.957 | 64.98 | 19.5 |
| 6.8 | 3.50 | 2.75 | 2.83 | -0.15 | 0.24 | -0.35 | 3.56 | 4.10 | 3.40 | -0.11 | -0.04 | 0.63 | 1.975 | 0.933 | 64.29 | 18.9 |
| 6.9 | 3.27 | 2.69 | 2.81 | -0.02 | 0.29 | -0.48 | 3.65 | 3.73 | 3.08 | -0.22 | 0.06 | 0.16 | 1.934 | 0.902 | 63.09 | 18.0 |
| 7.0 | 3.11 | 2.89 | 3.15 | 0.11 | 0.23 | -0.20 | 3.50 | 3.41 | 2.84 | -0.13 | 0.17 | -0.04 | 1.937 | 0.839 | 59.52 | 17.0 |
| 7.1 | 3.08 | 3.19 | 3.49 | 0.08 | 0.12 | -0.08 | 3.47 | 3.41 | 3.09 | -0.01 | 0.24 | 0.04 | 1.988 | 0.836 | 60.13 | 17.4 |
| 7.2 | 3.02 | 3.32 | 3.45 | 0.02 | 0.00 | -0.11 | 3.39 | 3.65 | 3.44 | -0.05 | 0.19 | 0.04 | 2.006 | 0.871 | 63.55 | 18.1 |
| 7.3 | 3.05 | 3.16 | 3.22 | 0.12 | -0.01 | -0.05 | 3.41 | 3.82 | 3.64 | -0.07 | 0.12 | -0.02 | 1.993 | 0.909 | 67.28 | 18.5 |
| 7.4 | 2.99 | 3.01 | 2.99 | 0.19 | 0.00 | 0.04 | 3.47 | 3.84 | 3.60 | 0.07 | 0.12 | 0.03 | 1.963 | 0.926 | 69.48 | 18.5 |
| 7.5 | 2.86 | 2.88 | 2.98 | 0.05 | -0.04 | 0.01 | 3.47 | 3.76 | 3.57 | 0.19 | 0.15 | 0.12 | 1.941 | 0.928 | 70.51 | 18.3 |
| 7.6 | 2.85 | 2.91 | 2.82 | -0.05 | -0.16 | -0.09 | 3.36 | 3.63 | 3.72 | 0.12 | 0.10 | 0.12 | 1.929 | 0.926 | 71.34 | 18.3 |
| 7.7 | 2.96 | 3.05 | 2.58 | -0.03 | -0.17 | -0.11 | 3.44 | 3.69 | 3.61 | 0.07 | -0.07 | 0.00 | 1.929 | 0.928 | 72.40 | 18.3 |
| 7.8 | 2.81 | 3.07 | 2.53 | -0.01 | -0.05 | 0.01 | 3.63 | 3.87 | 3.50 | 0.12 | -0.15 | 0.00 | 1.926 | 0.952 | 75.30 | 18.6 |
| 7.9 | 2.61 | 2.94 | 2.44 | -0.08 | 0.02 | -0.03 | 3.58 | 4.06 | 3.43 | 0.17 | -0.15 | 0.09 | 1.899 | 0.971 | 77.77 | 18.7 |
| 8.0 | 2.60 | 2.75 | 2.41 | -0.21 | 0.16 | -0.11 | 3.48 | 4.15 | 3.27 | 0.11 | -0.15 | -0.01 | 1.877 | 0.968 | 78.52 | 18.5 |
| 8.1 | 2.57 | 2.53 | 2.51 | -0.20 | 0.18 | 0.02 | 3.63 | 4.14 | 3.18 | -0.01 | 0.06 | -0.05 | 1.868 | 0.976 | 80.14 | 18.6 |
| 8.2 | 2.31 | 2.42 | 2.59 | -0.16 | 0.01 | 0.01 | 3.60 | 4.07 | 3.22 | -0.08 | 0.03 | 0.01 | 1.846 | 0.984 | 81.77 | 18.6 |
| 8.3 | 2.19 | 2.31 | 2.59 | -0.05 | 0.07 | 0.05 | 3.41 | 4.03 | 3.19 | -0.14 | -0.09 | -0.01 | 1.820 | 0.973 | 81.89 | 18.2 |
| 8.4 | 2.21 | 2.27 | 2.74 | 0.05 | 0.20 | 0.01 | 3.25 | 3.98 | 3.22 | 0.02 | -0.05 | 0.05 | 1.822 | 0.956 | 81.36 | 18.0 |
| 8.5 | 2.31 | 2.20 | 2.80 | -0.12 | 0.22 | 0.02 | 3.13 | 3.98 | 3.38 | 0.09 | 0.08 | -0.06 | 1.830 | 0.955 | 82.32 | 18.0 |
| 8.6 | 2.48 | 2.14 | 2.77 | -0.18 | 0.15 | 0.16 | 3.15 | 3.91 | 3.51 | -0.02 | 0.15 | 0.01 | 1.838 | 0.958 | 83.49 | 18.1 |
| 8.7 | 2.56 | 2.24 | 2.80 | -0.15 | 0.08 | 0.08 | 3.26 | 3.92 | 3.71 | -0.10 | 0.20 | 0.12 | 1.864 | 0.973 | 85.76 | 18.5 |
| 8.8 | 2.58 | 2.18 | 2.58 | -0.11 | -0.03 | 0.02 | 3.41 | 4.11 | 3.95 | -0.14 | 0.16 | 0.04 | 1.869 | 1.023 | 91.27 | 19.4 |
| 8.9 | 2.52 | 1.98 | 2.37 | -0.07 | 0.00 | 0.11 | 3.54 | 4.25 | 3.96 | -0.17 | 0.12 | 0.04 | 1.848 | 1.060 | 95.66 | 20.0 |
| 9.0 | 2.42 | 1.69 | 2.26 | 0.04 | -0.08 | 0.10 | 3.72 | 4.25 | 4.02 | -0.20 | 0.13 | 0.08 | 1.823 | 1.095 | 99.90 | 20.6 |
| 9.1 | 2.17 | 1.45 | 2.02 | 0.12 | -0.09 | 0.15 | 3.76 | 4.08 | 4.15 | -0.06 | 0.00 | 0.14 | 1.774 | 1.125 | 103.79 | 20.9 |
| 9.2 | 2.04 | 1.44 | 1.71 | 0.03 | 0.05 | 0.07 | 3.63 | 3.88 | 4.03 | 0.01 | -0.03 | 0.21 | 1.725 | 1.116 | 104.05 | 20.5 |
| 9.3 | 2.09 | 1.42 | 1.59 | -0.01 | 0.08 | 0.03 | 3.57 | 3.87 | 3.86 | -0.02 | 0.13 | 0.20 | 1.707 | 1.102 | 103.91 | 20.1 |
| 9.4 | 2.06 | 1.32 | 1.53 | -0.05 | -0.09 | -0.02 | 3.69 | 3.83 | 3.75 | -0.04 | 0.17 | 0.20 | 1.694 | 1.110 | 105.73 | 20.3 |
| 9.5 | 1.90 | 1.23 | 1.47 | -0.03 | -0.17 | 0.00 | 3.65 | 3.69 | 3.68 | -0.12 | 0.01 | 0.16 | 1.660 | 1.106 | 106.46 | 20.1 |
| 9.6 | 1.99 | 1.27 | 1.39 | 0.06 | -0.07 | -0.04 | 3.60 | 3.57 | 3.57 | -0.11 | -0.09 | 0.23 | 1.651 | 1.084 | 105.51 | 19.6 |
| 9.7 | 1.94 | 1.37 | 1.42 | 0.06 | -0.01 | -0.12 | 3.82 | 3.57 | 3.44 | -0.03 | -0.03 | 0.21 | 1.660 | 1.086 | 106.80 | 19.6 |
| 9.8 | 1.72 | 1.31 | 1.50 | 0.04 | -0.05 | -0.16 | 3.86 | 3.71 | 3.43 | -0.06 | -0.05 | 0.14 | 1.654 | 1.109 | 110.12 | 20.1 |
| 9.9 | 1.58 | 1.14 | 1.46 | 0.09 | 0.00 | -0.13 | 3.80 | 3.68 | 3.51 | -0.01 | -0.12 | 0.08 | 1.630 | 1.124 | 112.82 | 20.4 |
| 10.0 | 1.48 | 1.02 | 1.30 | 0.02 | 0.11 | -0.11 | 3.74 | 3.63 | 3.51 | 0.01 | -0.10 | 0.06 | 1.598 | 1.135 | 114.99 | 20.5 |
| 10.1 | 1.45 | 0.93 | 1.26 | 0.02 | 0.15 | -0.09 | 3.67 | 3.43 | 3.29 | -0.06 | -0.01 | 0.02 | 1.562 | 1.110 | 113.59 | 19.9 |
| 10.2 | 1.43 | 1.04 | 1.43 | 0.10 | 0.09 | -0.01 | 3.72 | 3.34 | 3.28 | -0.04 | 0.06 | 0.06 | 1.578 | 1.093 | 112.98 | 19.5 |
| 10.3 | 1.28 | 1.04 | 1.44 | 0.12 | 0.04 | -0.05 | 3.74 | 3.38 | 3.39 | 0.04 | 0.02 | 0.11 | 1.578 | 1.111 | 116.02 | 19.9 |
| 10.4 | 1.15 | 0.96 | 1.38 | 0.06 | 0.11 | -0.05 | 3.68 | 3.37 | 3.45 | 0.12 | -0.01 | 0.09 | 1.557 | 1.124 | 118.48 | 20.2 |
| 10.5 | 1.07 | 0.91 | 1.37 | -0.04 | 0.13 | -0.03 | 3.55 | 3.24 | 3.52 | 0.11 | 0.06 | 0.14 | 1.539 | 1.118 | 118.94 | 20.0 |
| 10.6 | 1.10 | 1.06 | 1.19 | -0.07 | 0.10 | -0.10 | 3.47 | 3.17 | 3.68 | 0.03 | 0.08 | 0.18 | 1.538 | 1.118 | 120.12 | 20.0 |
| 10.7 | 1.14 | 1.12 | 0.95 | -0.05 | 0.08 | -0.16 | 3.45 | 3.35 | 3.59 | -0.02 | 0.13 | 0.14 | 1.532 | 1.130 | 122.58 | 20.3 |
| 10.8 | 1.12 | 0.93 | 0.84 | 0.01 | -0.01 | -0.18 | 3.52 | 3.42 | 3.44 | -0.03 | 0.13 | 0.12 | 1.509 | 1.147 | 125.50 | 20.7 |
| 10.9 | 1.08 | 0.85 | 0.86 | 0.02 | -0.02 | -0.23 | 3.51 | 3.31 | 3.32 | 0.05 | 0.04 | 0.07 | 1.489 | 1.135 | 125.34 | 20.5 |
| 11.0 | 1.06 | 0.85 | 0.84 | -0.05 | 0.08 | -0.21 | 3.60 | 3.29 | 3.31 | 0.05 | 0.02 | 0.00 | 1.490 | 1.141 | 127.22 | 20.6 |
| 11.1 | 0.93 | 0.83 | 0.80 | -0.06 | 0.11 | -0.17 | 3.67 | 3.27 | 3.25 | 0.01 | 0.11 | -0.04 | 1.476 | 1.150 | 129.42 | 20.8 |
| 11.2 | 0.76 | 0.82 | 0.78 | -0.05 | 0.06 | -0.13 | 3.71 | 3.29 | 3.24 | 0.00 | 0.14 | -0.05 | 1.465 | 1.166 | 132.32 | 21.2 |
| 11.3 | 0.56 | 0.76 | 0.71 | -0.08 | 0.03 | -0.10 | 3.60 | 3.31 | 3.17 | -0.04 | 0.14 | -0.05 | 1.432 | 1.174 | 134.41 | 21.4 |
| 11.4 | 0.50 | 0.71 | 0.77 | -0.01 | 0.03 | -0.07 | 3.48 | 3.31 | 3.09 | -0.06 | 0.15 | -0.04 | 1.418 | 1.163 | 134.36 | 21.2 |
| 11.5 | 0.45 | 0.61 | 0.77 | 0.00 | -0.02 | -0.06 | 3.42 | 3.32 | 3.15 | -0.01 | 0.18 | 0.00 | 1.407 | 1.171 | 136.46 | 21.4 |
| 11.6 | 0.41 | 0.53 | 0.69 | -0.05 | -0.03 | -0.11 | 3.35 | 3.26 | 3.15 | -0.01 | 0.11 | 0.01 | 1.386 | 1.173 | 137.92 | 21.6 |
| 11.7 | 0.35 | 0.48 | 0.68 | -0.03 | 0.01 | -0.11 | 3.34 | 3.21 | 3.09 | -0.06 | 0.17 | -0.04 | 1.370 | 1.173 | 139.07 | 21.6 |
| 11.8 | 0.24 | 0.47 | 0.70 | 0.00 | -0.04 | -0.08 | 3.29 | 3.12 | 3.07 | -0.06 | 0.20 | -0.06 | 1.353 | 1.167 | 139.57 | 21.5 |
| 11.9 | 0.13 | 0.53 | 0.74 | 0.05 | -0.09 | -0.03 | 3.19 | 3.16 | 3.14 | -0.04 | 0.23 | -0.06 | 1.353 | 1.169 | 140.94 | 21.6 |
| 12.0 | 0.09 | 0.40 | 0.61 | 0.02 | -0.19 | 0.00 | 3.00 | 3.23 | 3.23 | 0.03 | 0.18 | -0.01 | 1.331 | 1.185 | 144.15 | 22.2 |
| 12.1 | 0.17 | 0.34 | 0.52 | -0.05 | -0.18 | -0.04 | 2.89 | 3.13 | 3.20 | 0.03 | 0.11 | 0.07 | 1.310 | 1.173 | 143.83 | 22.0 |
| 12.2 | 0.21 | 0.33 | 0.42 | -0.07 | -0.19 | -0.13 | 2.87 | 3.14 | 3.21 | -0.04 | 0.12 | 0.05 | 1.306 | 1.177 | 145.55 | 22.1 |
| 12.3 | 0.21 | 0.26 | 0.31 | -0.04 | -0.23 | -0.14 | 2.87 | 3.15 | 3.13 | -0.07 | 0.04 | -0.02 | 1.289 | 1.183 | 147.49 | 22.4 |
| 12.4 | 0.21 | 0.16 | 0.28 | -0.03 | -0.18 | -0.13 | 2.84 | 3.17 | 3.05 | -0.09 | 0.01 | -0.04 | 1.273 | 1.186 | 149.06 | 22.6 |
| 12.5 | 0.19 | 0.03 | 0.27 | 0.02 | -0.20 | -0.10 | 2.86 | 3.11 | 3.03 | -0.11 | 0.01 | -0.10 | 1.258 | 1.192 | 150.97 | 22.9 |
| 12.6 | 0.12 | -0.07 | 0.18 | 0.08 | -0.19 | -0.05 | 2.83 | 3.00 | 3.06 | -0.09 | -0.04 | -0.09 | 1.232 | 1.201 | 153.44 | 23.4 |
| 12.7 | 0.08 | -0.10 | 0.08 | 0.11 | -0.18 | -0.02 | 2.78 | 2.85 | 2.94 | 0.00 | -0.05 | -0.07 | 1.199 | 1.190 | 153.22 | 23.4 |
| 12.8 | 0.04 | -0.04 | 0.12 | 0.03 | -0.18 | -0.02 | 2.69 | 2.79 | 2.85 | 0.05 | -0.09 | -0.03 | 1.187 | 1.169 | 151.69 | 22.9 |
| 12.9 | 0.12 | -0.06 | 0.14 | -0.02 | -0.12 | -0.04 | 2.62 | 2.82 | 2.87 | 0.03 | -0.12 | -0.03 | 1.191 | 1.163 | 152.03 | 22.6 |
| 13.0 | 0.17 | -0.17 | 0.09 | -0.05 | -0.10 | -0.02 | 2.69 | 2.75 | 2.92 | -0.05 | -0.08 | -0.03 | 1.187 | 1.174 | 154.64 | 23.0 |
| 13.1 | 0.08 | -0.14 | -0.03 | 0.03 | -0.14 | -0.06 | 2.76 | 2.62 | 2.89 | -0.10 | -0.09 | 0.00 | 1.168 | 1.181 | 156.79 | 23.4 |
| 13.5 | -0.16 | -0.21 | -0.27 | -0.02 | 0.02 | -0.02 | 2.62 | 2.67 | 2.55 | 0.02 | -0.12 | -0.05 | 1.098 | 1.191 | 162.92 | 24.5 |
| 14.0 | -0.32 | -0.45 | -0.37 | 0.05 | 0.01 | -0.02 | 2.35 | 2.30 | 2.35 | 0.04 | -0.10 | -0.05 | 0.996 | 1.171 | 166.21 | 25.6 |
| 14.5 | -0.43 | -0.47 | -0.51 | -0.06 | 0.11 | 0.07 | 2.12 | 2.12 | 2.07 | -0.01 | 0.00 | 0.01 | 0.917 | 1.146 | 168.35 | 26.5 |
| 15.0 | -0.49 | -0.59 | -0.48 | -0.01 | 0.05 | -0.01 | 1.85 | 1.81 | 1.78 | -0.03 | 0.02 | -0.02 | 0.826 | 1.098 | 166.93 | 27.2 |
| 15.5 | -0.51 | -0.56 | -0.49 | 0.03 | 0.02 | -0.02 | 1.55 | 1.48 | 1.60 | 0.01 | 0.00 | -0.01 | 0.744 | 1.038 | 163.08 | 27.8 |
| 16.0 | -0.42 | -0.47 | -0.42 | -0.01 | 0.00 | -0.03 | 1.33 | 1.27 | 1.33 | 0.00 | 0.00 | -0.01 | 0.686 | 0.954 | 154.74 | 26.9 |
| 16.5 | -0.32 | -0.41 | -0.32 | 0.03 | 0.01 | -0.01 | 1.13 | 1.16 | 1.20 | 0.03 | 0.01 | -0.02 | 0.659 | 0.884 | 147.84 | 25.4 |
| 17.0 | -0.22 | -0.26 | -0.25 | 0.02 | 0.00 | -0.04 | 1.14 | 1.00 | 1.07 | 0.00 | 0.04 | -0.02 | 0.653 | 0.819 | 141.10 | 23.3 |
| 17.5 | -0.15 | -0.24 | -0.23 | 0.02 | -0.01 | -0.02 | 1.05 | 0.98 | 1.04 | 0.04 | 0.00 | -0.01 | 0.646 | 0.792 | 140.55 | 22.6 |
| 18.0 | -0.18 | -0.16 | -0.19 | 0.01 | -0.01 | 0.00 | 0.95 | 0.85 | 0.94 | 0.00 | 0.02 | -0.05 | 0.615 | 0.745 | 135.88 | 22.3 |
| 18.5 | -0.13 | -0.09 | -0.13 | 0.00 | 0.00 | 0.01 | 0.88 | 0.83 | 0.87 | 0.00 | -0.01 | -0.02 | 0.613 | 0.702 | 131.67 | 20.8 |
| 19.0 | -0.10 | -0.08 | -0.09 | -0.01 | 0.00 | 0.02 | 0.81 | 0.78 | 0.79 | 0.01 | -0.01 | 0.00 | 0.595 | 0.666 | 128.24 | 20.3 |
| 19.5 | -0.11 | -0.11 | -0.08 | 0.01 | 0.00 | -0.01 | 0.77 | 0.74 | 0.75 | 0.00 | 0.01 | -0.03 | 0.574 | 0.656 | 129.69 | 21.0 |
| 20.0 | -0.11 | -0.08 | -0.07 | 0.01 | -0.02 | 0.02 | 0.67 | 0.67 | 0.71 | 0.00 | -0.01 | -0.04 | 0.549 | 0.622 | 126.15 | 21.2 |
| 20.5 | -0.06 | -0.03 | -0.06 | 0.00 | -0.01 | 0.00 | 0.59 | 0.57 | 0.58 | 0.01 | 0.00 | 0.01 | 0.519 | 0.563 | 116.91 | 20.9 |
| 21.0 | -0.01 | -0.02 | -0.01 | -0.01 | 0.00 | 0.01 | 0.55 | 0.53 | 0.55 | 0.00 | 0.00 | -0.01 | 0.513 | 0.529 | 112.55 | 20.1 |
| 21.5 | 0.01 | 0.03 | 0.01 | 0.00 | 0.00 | 0.01 | 0.48 | 0.46 | 0.48 | 0.00 | 0.00 | 0.00 | 0.495 | 0.476 | 103.75 | 19.6 |
| 22.0 | 0.04 | 0.07 | 0.06 | 0.00 | -0.01 | 0.01 | 0.45 | 0.41 | 0.43 | 0.01 | -0.01 | 0.01 | 0.496 | 0.435 | 96.93 | 18.2 |
| 22.5 | 0.08 | 0.10 | 0.09 | 0.01 | 0.00 | 0.00 | 0.40 | 0.40 | 0.41 | 0.01 | 0.00 | 0.00 | 0.501 | 0.401 | 91.53 | 17.0 |
| 23.0 | 0.10 | 0.11 | 0.10 | 0.00 | 0.01 | 0.01 | 0.36 | 0.35 | 0.37 | 0.00 | -0.01 | 0.00 | 0.489 | 0.369 | 85.90 | 16.8 |
| 23.5 | 0.13 | 0.15 | 0.13 | 0.00 | 0.00 | 0.01 | 0.31 | 0.30 | 0.31 | 0.00 | -0.01 | -0.01 | 0.484 | 0.314 | 74.77 | 15.8 |

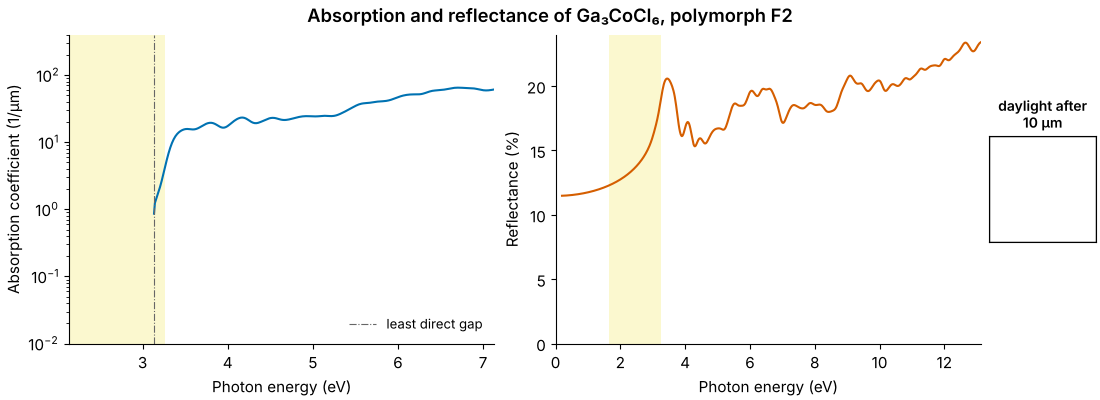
The absorption coefficient of the mean permittivity (left), and the reflectance face on as a mean over polarisations, smoothed by 0.05 eV (middle), moved up by 0.64 eV to HSE06's gap. Yellow marks the visible range. The square is the colour of daylight after 10 µm of the crystal, with no loss to reflection.

Daylight that has passed 10 µm of the crystal has the CIELAB coordinates L* 100, a* 0, b* 0, which is colourless. With no shift it has L* 97, a* -22, b* 123, which is yellow. Daylight and the eye are the CIE's standards, D65 and the observer of 1931. Excitons, which are left out, absorb below the gap, and so could colour it.

These are the most prominent peaks of the mean ε₂ between bands below 13 eV, after smoothing by 0.1 eV. The shares are those of the transitions within 0.25 eV of each, by the shells on which they start and end.

| Energy (eV) | ε₂ | Largest shares |
| --- | --- | --- |
| 6.58 | 3.88 | Cl p → Ga s 19%, Co d → Ga s 15% and Cl p → Co d 14% |
| 9.02 | 3.96 | Cl p → Ga s 24%, Cl p → Ga p 16% and Cl p → Cl p 11% |


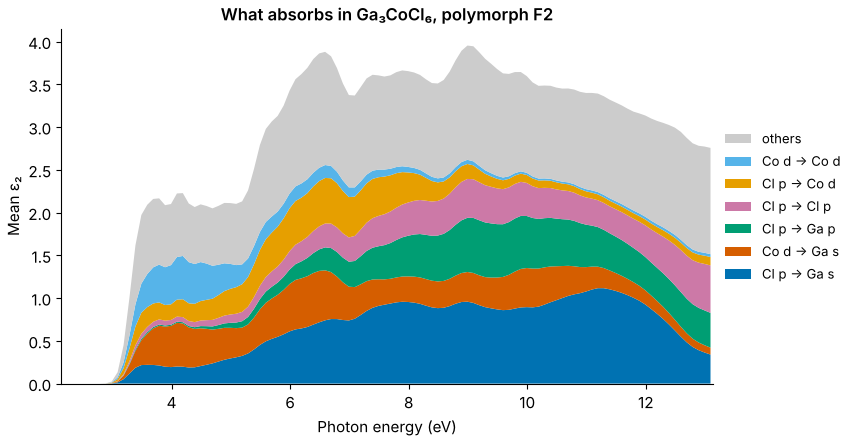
The mean ε₂, moved up by 0.64 eV to HSE06's gap, smoothed by 0.1 eV and split by the shells on which its transitions start and end. The shares are those at the coarser mesh's points, by the states' weights in the atoms' spheres.

#### Energy loss and films

A fast electron loses energy in proportion to −Im(1/ε), which peaks at a plasmon, where ε₁ passes through zero. A peak at which ε₁ stays far from zero comes from transitions between bands, and the main plasmon can lie above the range shown. Local fields, which are left out, move such peaks, and transitions above 30 eV count here only by their static part. The curve is highest near the end of its range, and isn't reliable there, since local fields can damp such a rise strongly and the calculated bands are running out.

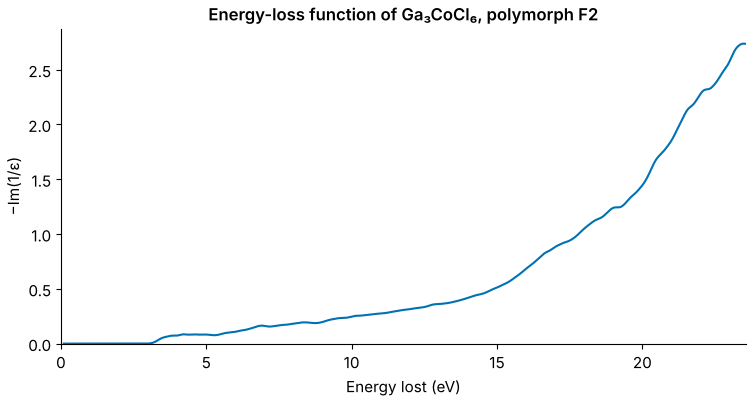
The loss function of the mean permittivity, as fast electrons would see it at small angles, moved up by 0.64 eV to HSE06's gap, smoothed by 0.1 eV.

A free-standing film of thickness d passes the share |(1 − r²) e^(iδ) / (1 − r² e^(2iδ))|² of the light, with r = (√ε − 1)/(√ε + 1) and δ = 2π √ε d/λ. The table gives it in %, for the mean permittivity.

| Wavelength (nm) | 50 nm | 200 nm | 1000 nm |
| --- | --- | --- | --- |
| 193 | 4.0 | 0.0 | 0.0 |
| 248 | 24.2 | 0.6 | 0.0 |
| 355 | 30.7 | 3.0 | 0.0 |
| 405 | 52.9 | 56.6 | 68.4 |
| 486 | 57.7 | 79.9 | 99.8 |
| 589 | 64.2 | 60.3 | 80.0 |
| 656 | 68.0 | 71.9 | 62.6 |
| 1064 | 83.5 | 79.0 | 89.2 |
| 1550 | 91.2 | 62.8 | 66.4 |
| 2500 | 96.4 | 70.0 | 66.4 |

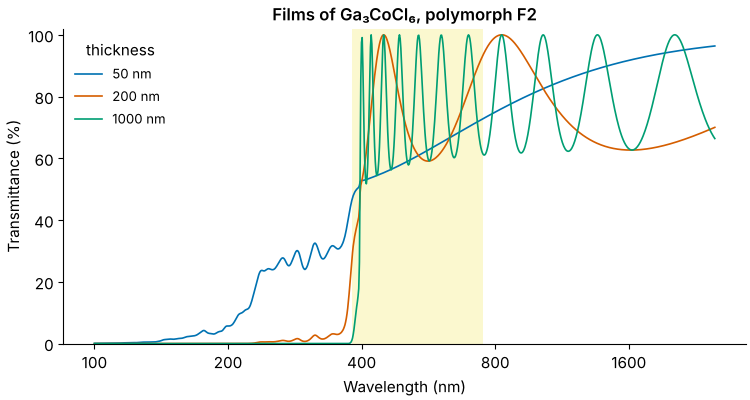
The transmittance of free-standing films of fine grains, with their interference fringes, moved up by 0.64 eV to HSE06's gap. Yellow marks the visible range.

#### Refractive index

Under the gap the principal indices are the roots of the tensor's eigenvalues, and the birefringence is the greatest less the least. The lattice's part, which lowers the index in the infrared, is left out.

| Wavelength (nm) | Least | Middle | Greatest | Mean | Birefringence |
| --- | --- | --- | --- | --- | --- |
| 486 | 2.155 | 2.167 | 2.251 | 2.191 | 0.096 |
| 589 | 2.100 | 2.108 | 2.160 | 2.122 | 0.060 |
| 656 | 2.080 | 2.087 | 2.131 | 2.099 | 0.051 |
| 1064 | 2.036 | 2.041 | 2.072 | 2.050 | 0.036 |
| 1550 | 2.024 | 2.028 | 2.056 | 2.036 | 0.033 |
| 2500 | 2.017 | 2.021 | 2.048 | 2.029 | 0.031 |
| 5000 | 2.014 | 2.018 | 2.044 | 2.025 | 0.030 |

The Abbe number is (n₅₈₉ − 1)/(n₄₈₆ − n₆₅₆) = 1.1222/0.09127 = 12. Infrared phonons and excitons, which are missing, would both lower it.

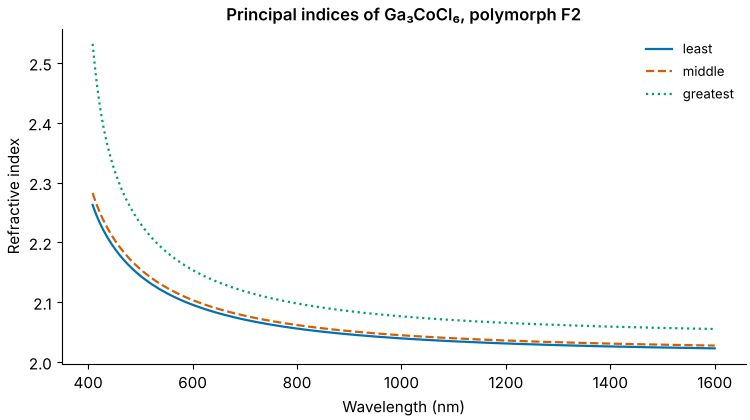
The three principal refractive indices where the crystal doesn't absorb by direct transitions, moved up by 0.64 eV to HSE06's gap. The lattice's part is left out.

Up to 2.35 eV the mean permittivity fits Sellmeier's form n² = 2.6982 + 1.3997 λ²/(λ² − 0.07820), with λ in µm, and misses by 4.8e-04 as a root mean square. From it come the group index, n − λ dn/dλ, and the dispersion of the group velocity, λ³/(2πc²) d²n/dλ². The lattice's part, which turns the dispersion negative in the infrared, is left out.

| Wavelength (nm) | Index | Group index | Dispersion (fs²/mm) |
| --- | --- | --- | --- |
| 589 | 2.123 | 2.370 | 1046 |
| 656 | 2.100 | 2.281 | 799 |
| 1064 | 2.050 | 2.104 | 335 |
| 1550 | 2.036 | 2.060 | 205 |
| 2500 | 2.029 | 2.038 | 119 |

#### As a solar absorber

A film of thickness d with a mirror behind it absorbs the share 1 − exp(−2αd) of each energy in the standard spectrum AM1.5G (ASTM G173, 1000 W/m²), which gives its short-circuit current J. Its dark current is taken as the emission of a perfect absorber with its gap of 3.1088 eV, without spin–orbit coupling, at 300 K: J₀ = 2πq (kT)³ (x² + 2x + 2) exp(−x)/(h³c²) = 2.39e-46 mA/cm², with q the electron's charge and x the gap over kT. So a weak edge lowers the current, and isn't allowed to raise the open-circuit voltage, V = kT ln(J/J₀ + 1)/q. The efficiency is the greatest power on the diode's curve, J × V × the fill factor, over the sunlight's. All the sunlight above the gap would give 1.3 mA/cm² and 3.4%, which is Shockley and Queisser's limit. Defects, reflection and transport are left out.

| Thickness (nm) | J (mA/cm²) | Share of the light above the gap (%) | V (V) | Fill factor | Efficiency (%) |
| --- | --- | --- | --- | --- | --- |
| 50 | 0.72 | 55 | 2.707 | 0.946 | 1.8 |
| 100 | 0.94 | 71 | 2.714 | 0.947 | 2.4 |
| 200 | 1.08 | 82 | 2.718 | 0.947 | 2.8 |
| 500 | 1.19 | 90 | 2.720 | 0.947 | 3.1 |
| 1000 | 1.22 | 93 | 2.721 | 0.947 | 3.2 |
| 2000 | 1.23 | 94 | 2.721 | 0.947 | 3.2 |
| 5000 | 1.23 | 94 | 2.721 | 0.947 | 3.2 |

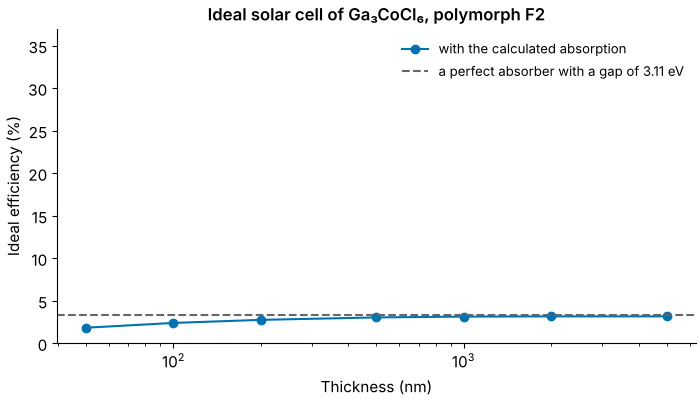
An ideal solar cell's efficiency against the film's thickness, with two passes of the light and a perfect absorber's dark current.

#### Error bars

Each value was found again from the coarser mesh's spectrum, and with the gap raised by its own error bar. Its error bar is the root of the sum of the two changes' squares. That covers the sampling of the Brillouin zone alone. The last column has each value with r²SCAN+rVV10+U's own gap, and so shows how much it hangs on the functional. Neither covers excitons, local fields or the lattice's motion.

|  | Finer mesh | Coarser mesh | Gap raised by its error bar | ± | With no shift |
| --- | --- | --- | --- | --- | --- |
| Mean electronic permittivity after the shift | 4.097 | 4.124 | 4.089 | 0.028 | 4.407 |
| Least principal permittivity | 4.051 | 4.045 | 4.043 | 0.010 | 4.345 |
| Greatest principal permittivity | 4.172 | 4.216 | 4.163 | 0.044 | 4.506 |
| Mean index at 589 nm | 2.1222 | 2.1334 | 2.1188 | 0.0117 | 2.2713 |
| Birefringence at 589 nm without local fields | 0.0600 | 0.0748 | 0.0590 | 0.0148 | 0.1293 |
| Abbe number | 12.3 | 11.6 | 12.5 | 0.7 | – |
| Energy at which absorption first reaches 1 per µm (eV) | 3.137 | 3.134 | 3.157 | 0.020 | 2.506 |
| Absorption 0.5 eV above the least direct gap (1/µm) | 15.83 | 11.69 | 15.92 | 4.14 | 12.90 |
| Absorption 1 eV above the least direct gap (1/µm) | 22.87 | 23.12 | 22.98 | 0.28 | 19.12 |
| Ideal solar efficiency of a 500 nm film (%) | 3.05 | 3.17 | 2.95 | 0.15 | 11.87 |
| Ideal solar efficiency of a 2 µm film (%) | 3.18 | 3.18 | 3.08 | 0.10 | 12.50 |
| Solar limit of a perfect absorber with the same gap (%) | 3.39 | 3.39 | 3.24 | 0.15 | 13.18 |
| Reflectance at 589 nm (%) | 12.92 | 13.08 | 12.87 | 0.17 | 15.10 |

The error bar of HSE06's gaps is the 0.0196 eV between its two meshes, and covers the mesh alone.

#### Limits

The shift rests on HSE06. Another hybrid can give another gap, which the error bars don't cover.

Local fields differ between the axes, so they can change the birefringence by far more than its error bar here. A self-consistent response to a field includes them, and this spectrum doesn't.

Gaussians at a few k-points give the absorption just above the edge as separate bumps, and what they spill under the least direct gap is cut from ε₂ but kept in ε₁. So the onset and any thin film's efficiency are rough.

Transitions within an open shell (d–d or f–f), which are weak but can set a crystal's colour, aren't described by independent electrons. Nor are the multiplets and the pull of a hole left in such a shell, so an edge that starts on one is rough.



Further known sources of error: the limited number of empty bands.

## Carrier masses of Ga3CoCl6 (F2)

The bands are VASP's, in r²SCAN, with a Hubbard U where the polymorph has one.

The values are those of state F2-1, which stands for the polymorph.

### The bands

The cell, in Å, is the one relaxed in r²SCAN+rVV10, with 40 atoms. Tensors below are in its Cartesian frame, directions in square brackets are the nearest short multiples of its vectors, within 8°, and k-points are fractions of its reciprocal vectors.

```
    7.5208     0.0000     0.0000
   -3.1934     8.7681     0.0000
   -0.6504    -3.8787    14.6477
```

The density was found in r²SCAN+U without spin–orbit coupling, in VASP, with plane waves to 500 eV on a 4×3×2 mesh. rVV10, which serves the forces, is left out. The density didn't settle in a first try, of 100 steps. U − J is 2.4 eV on Co d, as fixed by matching HSE06's moment in this compound. The moments were started parallel, which needn't be the lowest order, and the cell ended with 6.0 μB. That state is kept at every temperature. That parts the two spins' edges by 29 meV for holes and 201 meV for electrons. Once heat disorders the moments both spins would count alike, which can double a band's effective density of states and add up to (k/e) ln 2 to the size of its Seebeck coefficient.

VASP printed these iterations, with the energy, its change and the residuals:

```
       N       E                     dE             d eps       ncg     rms          rms(c)
DAV:   1     0.463375797650E+04    0.46338E+04   -0.19169E+05 23565   0.210E+03
DAV:   2     0.380906009722E+03   -0.42529E+04   -0.40515E+04 21585   0.788E+02
DAV:   3    -0.406836380498E+03   -0.78774E+03   -0.76188E+03 23970   0.352E+02
DAV:   4    -0.481951008728E+03   -0.75115E+02   -0.74094E+02 26685   0.135E+02
DAV:   5    -0.485643713607E+03   -0.36927E+01   -0.36415E+01 20700   0.225E+01
DAV:   6    -0.486259112050E+03   -0.61540E+00   -0.61184E+00 26760   0.117E+01    0.486E+01
DAV:   7    -0.377312128258E+03    0.10895E+03   -0.49362E+01 21540   0.668E+01    0.365E+01
DAV:   8    -0.371237380921E+03    0.60747E+01   -0.29446E+01 26835   0.524E+01    0.229E+01
DAV:   9    -0.371621993925E+03   -0.38461E+00   -0.60953E+00 26025   0.308E+01    0.198E+01
DAV:  10    -0.371770648259E+03   -0.14865E+00   -0.10701E+00 24330   0.988E+00    0.182E+01
DAV:  11    -0.372723671627E+03   -0.95302E+00   -0.14215E+00 25935   0.188E+01    0.142E+01
DAV:  12    -0.372995431778E+03   -0.27176E+00   -0.56503E+00 26010   0.463E+01    0.106E+01
DAV:  13    -0.373038873885E+03   -0.43442E-01   -0.27178E+00 26535   0.206E+01    0.938E+00
DAV:  14    -0.373370178106E+03   -0.33130E+00   -0.42620E-01 25050   0.967E+00    0.844E+00
DAV:  15    -0.373535766081E+03   -0.16559E+00   -0.10639E-01 25800   0.586E+00    0.809E+00
DAV:  16    -0.373680754482E+03   -0.14499E+00   -0.51354E-02 25605   0.341E+00    0.780E+00
DAV:  17    -0.373998843512E+03   -0.31809E+00   -0.84109E-02 24765   0.790E+00    0.592E+00
DAV:  18    -0.374263342828E+03   -0.26450E+00   -0.32087E-01 24165   0.120E+01    0.224E+00
DAV:  19    -0.374254046625E+03    0.92962E-02   -0.16101E-01 26070   0.685E+00    0.184E+00
DAV:  20    -0.374253297808E+03    0.74882E-03   -0.29984E-02 24390   0.230E+00    0.185E+00
DAV:  21    -0.374255235373E+03   -0.19376E-02   -0.54412E-03 25185   0.566E-01    0.197E+00
DAV:  22    -0.374247425436E+03    0.78099E-02   -0.55649E-03 21225   0.210E+00    0.231E+00
DAV:  23    -0.374274913868E+03   -0.27488E-01   -0.37784E-02 25440   0.238E+00    0.117E+00
DAV:  24    -0.374281484834E+03   -0.65710E-02   -0.25039E-02 23670   0.308E+00    0.130E+00
DAV:  25    -0.374282717219E+03   -0.12324E-02   -0.97588E-03 24480   0.107E+00    0.112E+00
DAV:  26    -0.374281730624E+03    0.98659E-03   -0.87187E-04 17715   0.193E-01    0.106E+00
DAV:  27    -0.374282771308E+03   -0.10407E-02   -0.17675E-04 11010   0.200E-01    0.106E+00
DAV:  28    -0.374296120464E+03   -0.13349E-01   -0.95201E-03 18645   0.116E+00    0.111E+00
DAV:  29    -0.374292989816E+03    0.31306E-02   -0.86005E-04 16590   0.121E-01    0.110E+00
DAV:  30    -0.374293084434E+03   -0.94618E-04   -0.17650E-04 12405   0.420E-01    0.117E+00
DAV:  31    -0.374292452047E+03    0.63239E-03   -0.63951E-03 21900   0.217E+00    0.112E+00
DAV:  32    -0.374292469420E+03   -0.17373E-04   -0.32876E-03 18795   0.162E-01    0.111E+00
DAV:  33    -0.374292615582E+03   -0.14616E-03   -0.78838E-05 10785   0.929E-02    0.111E+00
DAV:  34    -0.374292848114E+03   -0.23253E-03   -0.21305E-05  9825   0.123E-01    0.110E+00
DAV:  35    -0.374297497606E+03   -0.46495E-02   -0.11706E-03 15870   0.756E-01    0.111E+00
DAV:  36    -0.374297427808E+03    0.69798E-04   -0.22385E-04 11640   0.178E-01    0.114E+00
DAV:  37    -0.374295120643E+03    0.23072E-02   -0.75960E-04 16140   0.746E-01    0.119E+00
DAV:  38    -0.374297857792E+03   -0.27371E-02   -0.36896E-02 22935   0.332E+00    0.178E+00
DAV:  39    -0.374302713922E+03   -0.48561E-02   -0.26598E-02 21225   0.438E-01    0.206E+00
DAV:  40    -0.374312843278E+03   -0.10129E-01   -0.80062E-03 24045   0.138E+00    0.255E+00
DAV:  41    -0.374302206914E+03    0.10636E-01   -0.74294E-03 22800   0.818E-01    0.264E+00
DAV:  42    -0.374293556169E+03    0.86507E-02   -0.79061E-03 23925   0.994E-01    0.285E+00
DAV:  43    -0.374304727848E+03   -0.11172E-01   -0.29498E-03 20055   0.694E-01    0.291E+00
DAV:  44    -0.374312444499E+03   -0.77167E-02   -0.21976E-03 18735   0.491E-01    0.298E+00
DAV:  45    -0.374317276794E+03   -0.48323E-02   -0.72993E-04 14625   0.382E-01    0.306E+00
DAV:  46    -0.374316326775E+03    0.95002E-03   -0.47588E-04 13710   0.984E-02    0.308E+00
DAV:  47    -0.374311120415E+03    0.52064E-02   -0.32338E-04 12885   0.410E-01    0.304E+00
DAV:  48    -0.374309422661E+03    0.16978E-02   -0.11792E-04 10035   0.202E-01    0.304E+00
DAV:  49    -0.374313675546E+03   -0.42529E-02   -0.17723E-03 13575   0.477E-01    0.298E+00
DAV:  50    -0.374312449392E+03    0.12262E-02   -0.17613E-04  9900   0.167E-01    0.300E+00
DAV:  51    -0.374314495293E+03   -0.20459E-02   -0.59350E-05  9270   0.169E-01    0.303E+00
DAV:  52    -0.374312210679E+03    0.22846E-02   -0.68489E-02 23430   0.316E+00    0.262E+00
DAV:  53    -0.374328714743E+03   -0.16504E-01   -0.73222E-02 24840   0.246E+00    0.240E+00
DAV:  54    -0.374333922171E+03   -0.52074E-02   -0.79883E-03 23160   0.781E-01    0.230E+00
DAV:  55    -0.374333532436E+03    0.38973E-03   -0.10395E-03 15960   0.295E-01    0.225E+00
DAV:  56    -0.374349784588E+03   -0.16252E-01   -0.49405E-02 23115   0.254E+00    0.205E+00
DAV:  57    -0.374361670735E+03   -0.11886E-01   -0.59967E-02 23655   0.293E+00    0.221E+00
DAV:  58    -0.374362112269E+03   -0.44153E-03   -0.63716E-03 18555   0.346E-01    0.213E+00
DAV:  59    -0.374362862112E+03   -0.74984E-03   -0.26760E-04 13500   0.264E-01    0.212E+00
DAV:  60    -0.374362304088E+03    0.55802E-03   -0.18219E-03 21195   0.787E-01    0.198E+00
DAV:  61    -0.374358489565E+03    0.38145E-02   -0.77408E-03 23790   0.111E+00    0.171E+00
DAV:  62    -0.374377482491E+03   -0.18993E-01   -0.37437E-02 22650   0.302E+00    0.161E+00
DAV:  63    -0.374379338325E+03   -0.18558E-02   -0.10832E-02 20790   0.306E-01    0.161E+00
DAV:  64    -0.374388684958E+03   -0.93466E-02   -0.62899E-03 20505   0.106E+00    0.165E+00
DAV:  65    -0.374396234872E+03   -0.75499E-02   -0.82511E-03 23355   0.108E+00    0.140E+00
DAV:  66    -0.374404754607E+03   -0.85197E-02   -0.96018E-03 24030   0.116E+00    0.137E+00
DAV:  67    -0.374413348610E+03   -0.85940E-02   -0.87755E-03 22335   0.135E+00    0.127E+00
DAV:  68    -0.374414235782E+03   -0.88717E-03   -0.20221E-03 20055   0.515E-01    0.112E+00
DAV:  69    -0.374412397720E+03    0.18381E-02   -0.20882E-03 22050   0.532E-01    0.956E-01
DAV:  70    -0.374418768102E+03   -0.63704E-02   -0.11210E-02 21000   0.138E+00    0.112E+00
DAV:  71    -0.374425914423E+03   -0.71463E-02   -0.20756E-02 22710   0.185E+00    0.130E+00
DAV:  72    -0.374428198304E+03   -0.22839E-02   -0.17057E-02 22680   0.185E+00    0.886E-01
DAV:  73    -0.374429476892E+03   -0.12786E-02   -0.39482E-03 20700   0.298E-01    0.873E-01
DAV:  74    -0.374429560793E+03   -0.83901E-04   -0.78114E-04 15075   0.541E-01    0.852E-01
DAV:  75    -0.374430258716E+03   -0.69792E-03   -0.10933E-03 15060   0.439E-01    0.892E-01
DAV:  76    -0.374430198659E+03    0.60057E-04   -0.99871E-04 15405   0.144E-01    0.912E-01
DAV:  77    -0.374423932460E+03    0.62662E-02   -0.26235E-02 23145   0.254E+00    0.107E+00
DAV:  78    -0.374427606406E+03   -0.36739E-02   -0.64403E-03 21465   0.799E-01    0.978E-01
DAV:  79    -0.374427649837E+03   -0.43431E-04   -0.70437E-04 17625   0.219E-01    0.919E-01
DAV:  80    -0.374426699207E+03    0.95063E-03   -0.52115E-04 13080   0.402E-01    0.840E-01
DAV:  81    -0.374427417701E+03   -0.71849E-03   -0.11541E-02 22710   0.177E+00    0.416E-01
DAV:  82    -0.374430259749E+03   -0.28420E-02   -0.61037E-03 22710   0.637E-01    0.336E-01
DAV:  83    -0.374431212301E+03   -0.95255E-03   -0.57249E-04 13770   0.340E-01    0.317E-01
DAV:  84    -0.374432538019E+03   -0.13257E-02   -0.12090E-03 13725   0.557E-01    0.304E-01
DAV:  85    -0.374432738870E+03   -0.20085E-03   -0.30990E-04 11925   0.310E-01    0.275E-01
DAV:  86    -0.374435287127E+03   -0.25483E-02   -0.49416E-03 22185   0.821E-01    0.472E-01
DAV:  87    -0.374421760765E+03    0.13526E-01   -0.16976E-02 21060   0.217E+00    0.321E-01
DAV:  88    -0.374426175420E+03   -0.44147E-02   -0.52014E-03 18180   0.213E-01    0.351E-01
DAV:  89    -0.374427451003E+03   -0.12756E-02   -0.16672E-04 10740   0.200E-01    0.326E-01
DAV:  90    -0.374430701502E+03   -0.32505E-02   -0.31765E-03 17070   0.736E-01    0.244E-01
DAV:  91    -0.374432675026E+03   -0.19735E-02   -0.31542E-03 20430   0.634E-01    0.218E-01
DAV:  92    -0.374434782328E+03   -0.21073E-02   -0.27260E-03 14055   0.768E-01    0.226E-01
DAV:  93    -0.374436273186E+03   -0.14909E-02   -0.30297E-03 15240   0.781E-01    0.217E-01
DAV:  94    -0.374436775271E+03   -0.50209E-03   -0.64565E-04 12930   0.227E-01    0.203E-01
DAV:  95    -0.374437146676E+03   -0.37140E-03   -0.44972E-04 11280   0.319E-01    0.216E-01
DAV:  96    -0.374437328049E+03   -0.18137E-03   -0.30275E-04  9225   0.226E-01    0.216E-01
DAV:  97    -0.374437560781E+03   -0.23273E-03   -0.55720E-04 11250   0.305E-01    0.224E-01
DAV:  98    -0.374437680504E+03   -0.11972E-03   -0.19816E-04  8865   0.153E-01    0.208E-01
DAV:  99    -0.374437869161E+03   -0.18866E-03   -0.36203E-04 10350   0.273E-01    0.211E-01
DAV: 100    -0.374437935809E+03   -0.66648E-04   -0.35245E-04 10140   0.113E-01    0.199E-01
DAV: 101    -0.374437922093E+03    0.13716E-04   -0.10443E-04  8790   0.101E-01    0.185E-01
DAV: 102    -0.374437960306E+03   -0.38213E-04   -0.22366E-04  8610   0.235E-01    0.168E-01
DAV: 103    -0.374438021426E+03   -0.61120E-04   -0.97110E-05  8970   0.143E-01    0.157E-01
DAV: 104    -0.374438069956E+03   -0.48530E-04   -0.20807E-04  8775   0.204E-01    0.122E-01
DAV: 105    -0.374438121078E+03   -0.51122E-04   -0.22142E-04  8850   0.120E-01    0.111E-01
DAV: 106    -0.374438174367E+03   -0.53289E-04   -0.28849E-04  9315   0.116E-01    0.102E-01
DAV: 107    -0.374438177040E+03   -0.26735E-05   -0.23310E-04  9495   0.198E-01    0.986E-02
DAV: 108    -0.374438177130E+03   -0.89254E-07   -0.96190E-05  8535   0.865E-02
   1 F= -.37443818E+03 E0= -.37443818E+03  d E =-.445757E-17  mag=     5.9984
```

Transport needs the bands' slopes within a few kT of each edge, which a uniform mesh smooths over where a valley is narrow. So the levels were found on a 6×6×4 mesh, and its spacing was then halved, up to three times, wherever a band bends sharply near an edge. That gave 122 distinct k-points, 76 of them on the uniform mesh. 32 valence and 16 conduction levels come within 1.2 eV of the edges, and BoltzTraP2 fitted each by a Fourier series that reaches 108 Å in real space. The density, the levels and the fit took 11980 s on 60 CPUs (AMD EPYC).

These are the levels in eV that VASP returned at those k-points, beginning with the nearest to either edge. V1 is the highest valence level and C1 the lowest conduction level.

| k | V3 | V2 | V1 | C1 | C2 | C3 |
| --- | --- | --- | --- | --- | --- | --- |
| (0, 0, 0) | 1.7218 | 1.8000 | 1.8240 | 4.2995 | 4.4628 | 4.5122 |
| (0.083, −0.083, 0) | 1.7161 | 1.8033 | 1.8263 | 4.3009 | 4.4637 | 4.5170 |
| (0.417, −0.417, 0) | 1.6990 | 1.8045 | 1.8395 | 4.3201 | 4.4516 | 4.5792 |
| (0.5, 0.5, 0) | 1.7009 | 1.8026 | 1.8394 | 4.3217 | 4.4490 | 4.5833 |
| (0, 0.083, 0) | 1.7227 | 1.7954 | 1.8197 | 4.3025 | 4.4623 | 4.5224 |
| (0.333, −0.333, 0) | 1.6954 | 1.8083 | 1.8388 | 4.3161 | 4.4573 | 4.5667 |
| (0.333, −0.417, 0.125) | 1.6982 | 1.8064 | 1.8388 | 4.3237 | 4.4486 | 4.5652 |
| (0.083, 0, 0) | 1.7121 | 1.7964 | 1.8190 | 4.3029 | 4.4638 | 4.5180 |
| (0.417, 0.5, 0.125) | 1.6991 | 1.8012 | 1.8376 | 4.3265 | 4.4470 | 4.5790 |
| (0.25, −0.333, 0.125) | 1.6994 | 1.8098 | 1.8371 | 4.3187 | 4.4546 | 4.5490 |
| (0.333, −0.417, 0) | 1.6979 | 1.8034 | 1.8367 | 4.3210 | 4.4492 | 4.5731 |
| (0.167, −0.167, 0) | 1.7041 | 1.8085 | 1.8313 | 4.3049 | 4.4645 | 4.5302 |
| (0.083, −0.167, 0) | 1.7206 | 1.8008 | 1.8249 | 4.3051 | 4.4615 | 4.5313 |
| (0.25, −0.333, 0) | 1.6986 | 1.8075 | 1.8362 | 4.3160 | 4.4544 | 4.5581 |
| (0.25, −0.25, 0) | 1.6943 | 1.8104 | 1.8360 | 4.3105 | 4.4624 | 4.5485 |
| (0.167, −0.083, 0) | 1.6976 | 1.7997 | 1.8208 | 4.3056 | 4.4666 | 4.5242 |
| (0.5, 0.417, 0.125) | 1.6985 | 1.7978 | 1.8355 | 4.3266 | 4.4513 | 4.5867 |
| (0, 0.083, −0.125) | 1.7233 | 1.7963 | 1.8205 | 4.3063 | 4.4626 | 4.5163 |
| (0, 0, 0.125) | 1.7203 | 1.7849 | 1.8069 | 4.3070 | 4.4620 | 4.5172 |
| (0.083, 0, −0.125) | 1.7140 | 1.7969 | 1.8206 | 4.3070 | 4.4636 | 4.5146 |
| (0.417, 0.5, 0) | 1.6991 | 1.7979 | 1.8343 | 4.3234 | 4.4478 | 4.5850 |
| (0.083, −0.083, 0.125) | 1.7135 | 1.7886 | 1.8088 | 4.3079 | 4.4635 | 4.5201 |
| (0.417, −0.333, −0.125) | 1.6945 | 1.7981 | 1.8333 | 4.3241 | 4.4586 | 4.5830 |
| (0.083, −0.167, 0.125) | 1.7203 | 1.8021 | 1.8251 | 4.3084 | 4.4625 | 4.5230 |
| (0.083, −0.083, −0.125) | 1.7159 | 1.7876 | 1.8103 | 4.3086 | 4.4626 | 4.5251 |
| (0.167, −0.25, 0.125) | 1.7090 | 1.8083 | 1.8320 | 4.3130 | 4.4602 | 4.5340 |
| (0.167, −0.25, 0) | 1.7094 | 1.8067 | 1.8318 | 4.3101 | 4.4593 | 4.5433 |
| (0.333, 0.5, 0.25) | 1.6964 | 1.7959 | 1.8316 | 4.3392 | 4.4424 | 4.5693 |
| (0.167, −0.083, −0.125) | 1.6997 | 1.8002 | 1.8236 | 4.3101 | 4.4660 | 4.5226 |
| (0.5, 0.417, 0) | 1.6982 | 1.7950 | 1.8313 | 4.3229 | 4.4521 | 4.5907 |
| (0.25, −0.167, 0) | 1.6877 | 1.8008 | 1.8234 | 4.3102 | 4.4679 | 4.5434 |
| (0, 0.167, 0) | 1.7251 | 1.7834 | 1.8070 | 4.3105 | 4.4601 | 4.5462 |
| (0.333, −0.25, −0.125) | 1.6889 | 1.8002 | 1.8306 | 4.3199 | 4.4645 | 4.5661 |
| (0.167, 0.5, 0.25) | 1.7126 | 1.7991 | 1.8303 | 4.3448 | 4.4364 | 4.5520 |
| (0.167, −0.167, 0.125) | 1.7019 | 1.7938 | 1.8137 | 4.3113 | 4.4651 | 4.5334 |
| (0.167, 0, 0) | 1.6914 | 1.7824 | 1.8030 | 4.3117 | 4.4663 | 4.5305 |
| (0.417, −0.333, 0) | 1.6937 | 1.7961 | 1.8287 | 4.3200 | 4.4594 | 4.5855 |
| (0.167, −0.167, −0.125) | 1.7044 | 1.7925 | 1.8167 | 4.3128 | 4.4634 | 4.5412 |
| (0.25, −0.167, −0.125) | 1.6893 | 1.8015 | 1.8273 | 4.3148 | 4.4670 | 4.5423 |
| (0.167, 0.333, 0.5) | 1.7047 | 1.7924 | 1.8264 | 4.3623 | 4.4447 | 4.5562 |
| (0.167, −0.333, 0.25) | 1.7126 | 1.8000 | 1.8263 | 4.3317 | 4.4525 | 4.5375 |
| (0.333, −0.25, 0) | 1.6875 | 1.7991 | 1.8261 | 4.3154 | 4.4654 | 4.5676 |
| (0.417, −0.417, −0.125) | 1.6977 | 1.7886 | 1.8259 | 4.3266 | 4.4518 | 4.5912 |
| (0.333, −0.333, −0.125) | 1.6934 | 1.7922 | 1.8254 | 4.3233 | 4.4571 | 4.5797 |
| (0.25, −0.25, 0.125) | 1.6928 | 1.7958 | 1.8188 | 4.3162 | 4.4632 | 4.5531 |
| (0.5, 0.5, 0.125) | 1.6995 | 1.7871 | 1.8251 | 4.3274 | 4.4493 | 4.5936 |
| (0, 0.5, 0.5) | 1.7414 | 1.7907 | 1.8245 | 4.3643 | 4.4348 | 4.5372 |
| (0.5, 0.333, 0.25) | 1.6921 | 1.7849 | 1.8244 | 4.3381 | 4.4570 | 4.5930 |
| (0.417, −0.417, 0.125) | 1.6971 | 1.7896 | 1.8243 | 4.3254 | 4.4519 | 4.5875 |
| (0, 0.333, −0.25) | 1.7371 | 1.7929 | 1.8235 | 4.3375 | 4.4498 | 4.5451 |
| (0.25, −0.25, −0.125) | 1.6946 | 1.7943 | 1.8224 | 4.3183 | 4.4617 | 4.5612 |
| (0.333, 0.333, 0.25) | 1.6846 | 1.7870 | 1.8228 | 4.3448 | 4.4499 | 4.5840 |
| (0.333, −0.333, 0.125) | 1.6925 | 1.7938 | 1.8225 | 4.3214 | 4.4578 | 4.5731 |
| (0.333, −0.167, 0) | 1.6771 | 1.7782 | 1.8021 | 4.3190 | 4.4707 | 4.5608 |
| (0.167, −0.333, 0) | 1.7118 | 1.7943 | 1.8204 | 4.3193 | 4.4519 | 4.5625 |
| (0.167, 0.167, −0.25) | 1.6955 | 1.7905 | 1.8200 | 4.3359 | 4.4620 | 4.5548 |
| (0.333, 0.5, 0) | 1.6945 | 1.7844 | 1.8190 | 4.3278 | 4.4453 | 4.5909 |
| (0, 0.167, −0.25) | 1.7274 | 1.7870 | 1.8116 | 4.3245 | 4.4612 | 4.5252 |
| (0.333, 0.167, 0.5) | 1.6703 | 1.7815 | 1.8167 | 4.3560 | 4.4624 | 4.5534 |
| (0.333, −0.167, −0.25) | 1.6804 | 1.7844 | 1.8161 | 4.3321 | 4.4687 | 4.5516 |
| (0, 0, 0.25) | 1.7122 | 1.7590 | 1.7676 | 4.3256 | 4.4599 | 4.5290 |
| (0.167, 0, −0.25) | 1.6970 | 1.7866 | 1.8113 | 4.3259 | 4.4652 | 4.5183 |
| (0.5, 0.333, 0) | 1.6906 | 1.7732 | 1.8080 | 4.3264 | 4.4594 | 4.6069 |
| (0.167, 0.167, 0) | 1.6856 | 1.7418 | 1.7584 | 4.3286 | 4.4632 | 4.5961 |
| (0.167, −0.167, 0.25) | 1.6952 | 1.7622 | 1.7729 | 4.3287 | 4.4646 | 4.5486 |
| (0, 0.333, 0) | 1.7278 | 1.7597 | 1.7619 | 4.3302 | 4.4504 | 4.5953 |
| (0.167, −0.167, −0.25) | 1.7018 | 1.7603 | 1.7771 | 4.3305 | 4.4621 | 4.5600 |
| (0.333, 0, −0.25) | 1.6689 | 1.7805 | 1.8102 | 4.3375 | 4.4692 | 4.5142 |
| (0.333, 0, 0) | 1.6619 | 1.7262 | 1.7445 | 4.3315 | 4.4719 | 4.5245 |
| (0.5, 0.167, 0.25) | 1.6776 | 1.7739 | 1.8094 | 4.3398 | 4.4691 | 4.5506 |
| (0.5, 0, 0.5) | 1.6711 | 1.7694 | 1.8069 | 4.3495 | 4.4701 | 4.5004 |
| (0.167, 0.5, 0.5) | 1.7119 | 1.7732 | 1.8064 | 4.3628 | 4.4382 | 4.5584 |
| (0.5, 0.167, 0) | 1.6681 | 1.7136 | 1.7373 | 4.3352 | 4.4722 | 4.5643 |
| (0.333, 0.333, 0.5) | 1.6784 | 1.7650 | 1.8060 | 4.3592 | 4.4507 | 4.5958 |
| (0.333, −0.333, 0.25) | 1.6869 | 1.7579 | 1.7818 | 4.3358 | 4.4585 | 4.5931 |
| (0.167, 0.5, 0) | 1.7037 | 1.7534 | 1.7664 | 4.3366 | 4.4425 | 4.5997 |
| (0.167, 0, 0.25) | 1.6671 | 1.7325 | 1.7342 | 4.3374 | 4.4644 | 4.5474 |
| (0, 0.167, 0.25) | 1.6886 | 1.7457 | 1.7506 | 4.3377 | 4.4577 | 4.5729 |
| (0.333, 0.333, 0) | 1.6762 | 1.7246 | 1.7507 | 4.3381 | 4.4555 | 4.6198 |
| (0.333, −0.333, −0.25) | 1.6894 | 1.7550 | 1.7871 | 4.3384 | 4.4574 | 4.5985 |
| (0.5, 0, 0) | 1.6573 | 1.6957 | 1.7027 | 4.3384 | 4.4741 | 4.5137 |
| (0.167, 0.333, 0) | 1.6844 | 1.7293 | 1.7306 | 4.3390 | 4.4525 | 4.6221 |
| (0.333, 0.167, 0) | 1.6604 | 1.7042 | 1.7130 | 4.3391 | 4.4689 | 4.5813 |
| (0, 0.5, 0) | 1.7005 | 1.7439 | 1.7550 | 4.3393 | 4.4424 | 4.5960 |
| (0.333, −0.167, 0.25) | 1.6670 | 1.7201 | 1.7212 | 4.3397 | 4.4708 | 4.5791 |
| (0.5, 0.5, 0.25) | 1.6915 | 1.7486 | 1.7862 | 4.3407 | 4.4502 | 4.5994 |
| (0.167, −0.333, −0.25) | 1.6904 | 1.7471 | 1.7483 | 4.3434 | 4.4533 | 4.6042 |
| (0.5, 0, 0.25) | 1.6644 | 1.7226 | 1.7581 | 4.3434 | 4.4723 | 4.5087 |
| (0.333, 0, 0.25) | 1.6648 | 1.7058 | 1.7095 | 4.3436 | 4.4724 | 4.5228 |
| (0.5, 0.333, −0.25) | 1.6818 | 1.7140 | 1.7181 | 4.3442 | 4.4612 | 4.6204 |
| (0.5, 0.167, −0.25) | 1.6681 | 1.7016 | 1.7108 | 4.3460 | 4.4721 | 4.5706 |
| (0.333, 0.167, 0.25) | 1.6704 | 1.7307 | 1.7623 | 4.3461 | 4.4667 | 4.5638 |
| (0.167, 0.167, 0.25) | 1.6781 | 1.7237 | 1.7259 | 4.3463 | 4.4621 | 4.5863 |
| (0.333, 0.167, −0.25) | 1.6663 | 1.7400 | 1.7749 | 4.3469 | 4.4664 | 4.5782 |
| (0.167, 0.333, −0.25) | 1.7020 | 1.7535 | 1.7853 | 4.3473 | 4.4510 | 4.5962 |
| (0.333, 0.5, −0.25) | 1.6830 | 1.7255 | 1.7345 | 4.3473 | 4.4488 | 4.6084 |
| (0, 0.333, 0.25) | 1.6969 | 1.7431 | 1.7522 | 4.3487 | 4.4507 | 4.5963 |
| (0, 0.5, 0.25) | 1.7406 | 1.7625 | 1.7758 | 4.3498 | 4.4400 | 4.5747 |
| (0.333, 0.333, −0.25) | 1.6724 | 1.7132 | 1.7277 | 4.3501 | 4.4563 | 4.6237 |
| (0.167, 0.333, 0.25) | 1.7024 | 1.7509 | 1.7738 | 4.3505 | 4.4486 | 4.5916 |
| (0.167, 0.5, −0.25) | 1.6914 | 1.7400 | 1.7402 | 4.3508 | 4.4447 | 4.5989 |
| (0, 0.333, 0.5) | 1.7372 | 1.7675 | 1.7905 | 4.3608 | 4.4492 | 4.5475 |
| (0.5, 0.167, 0.5) | 1.6724 | 1.7484 | 1.7902 | 4.3525 | 4.4689 | 4.5594 |
| (0.333, 0, 0.5) | 1.6723 | 1.7499 | 1.7831 | 4.3518 | 4.4695 | 4.5112 |
| (0.417, −0.417, 0.375) | 1.6859 | 1.7248 | 1.7346 | 4.3521 | 4.4537 | 4.6003 |
| (0.5, 0.5, 0.375) | 1.6891 | 1.7214 | 1.7351 | 4.3531 | 4.4513 | 4.6012 |
| (0.5, 0.417, −0.375) | 1.6873 | 1.7085 | 1.7158 | 4.3534 | 4.4548 | 4.6080 |
| (0.333, −0.167, 0.5) | 1.6797 | 1.7210 | 1.7350 | 4.3538 | 4.4688 | 4.5772 |
| (0, 0, 0.5) | 1.6635 | 1.7386 | 1.7453 | 4.3543 | 4.4559 | 4.5465 |
| (0.167, 0, 0.5) | 1.6879 | 1.7328 | 1.7333 | 4.3543 | 4.4626 | 4.5364 |
| (0.167, 0.167, 0.5) | 1.6978 | 1.7607 | 1.7869 | 4.3576 | 4.4595 | 4.5502 |
| (0.417, 0.5, −0.375) | 1.6853 | 1.7152 | 1.7184 | 4.3548 | 4.4510 | 4.6045 |
| (0.167, −0.167, 0.5) | 1.6656 | 1.7285 | 1.7375 | 4.3555 | 4.4616 | 4.5783 |
| (0, 0.167, 0.5) | 1.7002 | 1.7439 | 1.7491 | 4.3559 | 4.4575 | 4.5513 |
| (0.5, 0.333, 0.5) | 1.6828 | 1.7185 | 1.7447 | 4.3563 | 4.4594 | 4.6077 |
| (0.333, −0.333, 0.5) | 1.6741 | 1.7166 | 1.7239 | 4.3572 | 4.4588 | 4.5987 |
| (0.5, 0.417, 0.5) | 1.6875 | 1.7165 | 1.7180 | 4.3575 | 4.4541 | 4.6036 |
| (0.417, −0.417, 0.5) | 1.6829 | 1.7097 | 1.7187 | 4.3578 | 4.4540 | 4.6013 |
| (0.5, 0.5, 0.5) | 1.6892 | 1.7044 | 1.7168 | 4.3580 | 4.4519 | 4.6018 |
| (0.417, 0.5, 0.5) | 1.6847 | 1.7198 | 1.7218 | 4.3584 | 4.4505 | 4.5997 |
| (0.167, −0.333, 0.5) | 1.6963 | 1.7483 | 1.7500 | 4.3587 | 4.4543 | 4.5682 |
| (0.333, 0.5, 0.5) | 1.6851 | 1.7311 | 1.7523 | 4.3596 | 4.4469 | 4.5915 |

BoltzTraP2 returned 1.8419 eV for the valence band's top and 4.2995 eV for the conduction band's bottom. Their difference is a gap of 2.458 eV, against 1.388 eV in the run that relaxed the cell, which had rVV10 and other settings, and no Hubbard term. The gap is left as it is, with no hybrid's correction.

A series can swing between its points, so 32 further k-points beside the edges were calculated and kept out of the fit:

| k | V1 calculated | V1 fitted | C1 calculated | C1 fitted |
| --- | --- | --- | --- | --- |
| (0.005, −0.012, −0.011) | 1.8237 | 1.8237 | 4.2996 | 4.2996 |
| (−0.026, −0.009, 0.028) | 1.8240 | 1.8240 | 4.3001 | 4.3001 |
| (−0.016, 0.032, −0.071) | 1.8202 | 1.8204 | 4.3017 | 4.3017 |
| (−0.068, 0.059, 0.057) | 1.8228 | 1.8228 | 4.3019 | 4.3019 |
| (0.005, 0.155, −0.011) | 1.8107 | 1.8105 | 4.3091 | 4.3092 |
| (−0.026, 0.158, 0.028) | 1.8082 | 1.8087 | 4.3088 | 4.3088 |
| (−0.016, 0.199, −0.071) | 1.8203 | 1.8191 | 4.3115 | 4.3115 |
| (−0.068, 0.226, 0.057) | 1.7983 | 1.7997 | 4.3156 | 4.3156 |
| (0.171, −0.012, −0.011) | 1.8073 | 1.8072 | 4.3109 | 4.3109 |
| (0.14, −0.009, 0.028) | 1.8042 | 1.8044 | 4.3091 | 4.3091 |
| (0.15, 0.032, −0.071) | 1.8155 | 1.8153 | 4.3117 | 4.3118 |
| (0.099, 0.059, 0.057) | 1.7900 | 1.7912 | 4.3127 | 4.3126 |
| (0.171, 0.488, 0.239) | 1.8276 | 1.8273 | 4.3446 | 4.3445 |
| (0.14, 0.491, 0.278) | 1.8270 | 1.8260 | 4.3488 | 4.3487 |
| (0.15, −0.468, 0.179) | 1.8227 | 1.8217 | 4.3377 | 4.3379 |
| (0.099, −0.441, 0.307) | 1.8310 | 1.8296 | 4.3481 | 4.3483 |
| (0.171, −0.178, −0.011) | 1.8320 | 1.8320 | 4.3056 | 4.3056 |
| (0.14, −0.175, 0.028) | 1.8315 | 1.8315 | 4.3046 | 4.3046 |
| (0.15, −0.135, −0.071) | 1.8264 | 1.8265 | 4.3061 | 4.3061 |
| (0.099, −0.108, 0.057) | 1.8244 | 1.8244 | 4.3027 | 4.3028 |
| (0.338, 0.488, 0.239) | 1.8341 | 1.8342 | 4.3385 | 4.3385 |
| (0.307, 0.491, 0.278) | 1.8320 | 1.8321 | 4.3432 | 4.3431 |
| (0.317, −0.468, 0.179) | 1.8393 | 1.8396 | 4.3309 | 4.3312 |
| (0.265, −0.441, 0.307) | 1.8209 | 1.8202 | 4.3443 | 4.3439 |
| (0.338, −0.345, −0.011) | 1.8392 | 1.8392 | 4.3168 | 4.3168 |
| (0.307, −0.342, 0.028) | 1.8401 | 1.8401 | 4.3160 | 4.3160 |
| (0.317, −0.302, −0.071) | 1.8350 | 1.8350 | 4.3170 | 4.3170 |
| (0.265, −0.274, 0.057) | 1.8343 | 1.8343 | 4.3127 | 4.3127 |
| (−0.495, 0.488, −0.011) | 1.8391 | 1.8391 | 4.3217 | 4.3217 |
| (0.474, 0.491, 0.028) | 1.8394 | 1.8393 | 4.3221 | 4.3221 |
| (0.484, −0.468, −0.071) | 1.8365 | 1.8365 | 4.3233 | 4.3234 |
| (0.432, −0.441, 0.057) | 1.8373 | 1.8373 | 4.3218 | 4.3217 |

Over all the bands, weighted by how near each level is to its edge, the root mean square miss is 0.8 meV. The series overshoots the calculated edges by 2 meV at most.

### Valleys and band edges

A valley is a minimum of a band's distance from the gap. Minima with a barrier of under 15 meV between them count as one valley, which is placed at a point of symmetry if it holds one, and its depth is that of its lowest point. These lie within 0.3 eV of their edge. Copies are those that symmetry makes, less any that are joined in that way, and more copies or bands hold more carriers at the same energy. Each band here holds one electron to a cell, since the two spins are counted apart.

| Carriers | k | Depth (eV) | Copies | Bands |
| --- | --- | --- | --- | --- |
| holes | (0.5, 0.5, 0) | 0.000 | 1 | 1 |
| holes | (0.5, 0.5, 0) | 0.029 | 1 | 1 |
| holes | (0, 0.5, 0.5) | 0.096 | 1 | 2 |
| holes | (0, 0.5, 0) | 0.282 | 1 | 1 |
| electrons | (0, 0, 0) | 0.000 | 1 | 1 |
| electrons | (0, 0.5, 0.5) | 0.135 | 1 | 1 |
| electrons | (0.5, 0, 0.5) | 0.201 | 1 | 1 |
| electrons | (0.5, 0, 0) | 0.214 | 1 | 1 |
| electrons | (0, 0, 0.5) | 0.290 | 1 | 2 |

The highest valence band is 0.14 eV wide among the calculated points, and the lowest conduction band 0.06 eV.

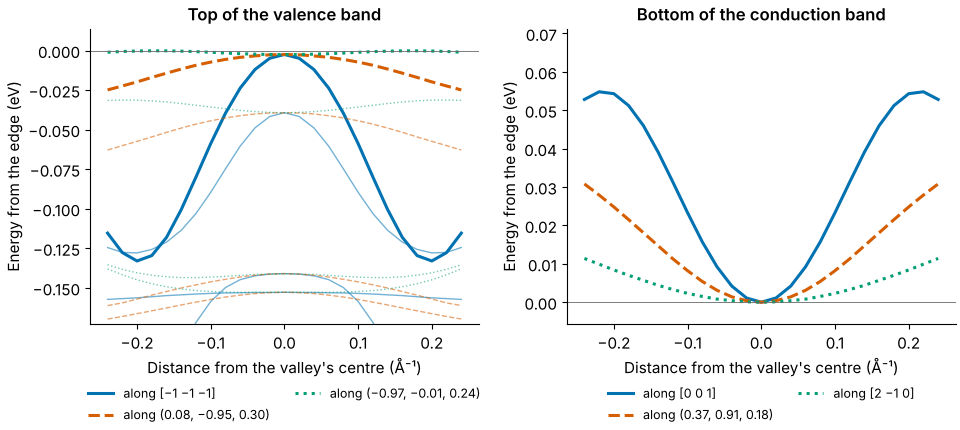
The interpolated bands of Ga3CoCl6 (F2) near each edge, in r²SCAN+U, along the three principal axes of that side's conductivity. Thick lines are the band at the edge, and thin ones any of the next three that come into view. The two panels have their own scales.

The band at the holes' edge, in eV from that edge, through k = (0.5, 0.5, 0):

| Distance (Å⁻¹) | Along [−1 −1 −1] | Along (0.08, −0.95, 0.30) | Along (−0.97, −0.01, 0.24) |
| --- | --- | --- | --- |
| −0.24 | −0.1154 | −0.0249 | −0.0011 |
| −0.22 | −0.1277 | −0.0224 | −0.0006 |
| −0.20 | −0.1330 | −0.0198 | −0.0003 |
| −0.18 | −0.1296 | −0.0170 | −0.0002 |
| −0.16 | −0.1181 | −0.0143 | −0.0002 |
| −0.14 | −0.1005 | −0.0117 | −0.0004 |
| −0.12 | −0.0799 | −0.0093 | −0.0007 |
| −0.10 | −0.0588 | −0.0073 | −0.0011 |
| −0.08 | −0.0396 | −0.0056 | −0.0016 |
| −0.06 | −0.0237 | −0.0043 | −0.0020 |
| −0.04 | −0.0120 | −0.0034 | −0.0023 |
| −0.02 | −0.0049 | −0.0027 | −0.0025 |
| 0.00 | −0.0025 | −0.0025 | −0.0025 |
| 0.02 | −0.0049 | −0.0027 | −0.0025 |
| 0.04 | −0.0120 | −0.0034 | −0.0023 |
| 0.06 | −0.0237 | −0.0043 | −0.0020 |
| 0.08 | −0.0396 | −0.0056 | −0.0016 |
| 0.10 | −0.0588 | −0.0073 | −0.0011 |
| 0.12 | −0.0799 | −0.0093 | −0.0007 |
| 0.14 | −0.1005 | −0.0117 | −0.0004 |
| 0.16 | −0.1181 | −0.0143 | −0.0002 |
| 0.18 | −0.1296 | −0.0170 | −0.0002 |
| 0.20 | −0.1330 | −0.0198 | −0.0003 |
| 0.22 | −0.1277 | −0.0224 | −0.0006 |
| 0.24 | −0.1154 | −0.0249 | −0.0011 |

Its rise is its mean move away from the gap at ±0.04 Å⁻¹, and a parabola has m/mₑ = 3.81 eV Å² × k² over that rise. These masses are the fitted series' at this one point, and the next section's average over all the warm carriers.

| Along | Rise (meV) | Mass (mₑ) |
| --- | --- | --- |
| [−1 −1 −1] | 9.50 | 0.64 |
| (0.08, −0.95, 0.30) | 0.90 | 6.8 |
| (−0.97, −0.01, 0.24) | −0.20 | flat |

The band at the electrons' edge, in eV from that edge, through k = (0, 0, 0):

| Distance (Å⁻¹) | Along [0 0 1] | Along (0.37, 0.91, 0.18) | Along [2 −1 0] |
| --- | --- | --- | --- |
| −0.24 | 0.0528 | 0.0308 | 0.0114 |
| −0.22 | 0.0548 | 0.0279 | 0.0099 |
| −0.20 | 0.0543 | 0.0248 | 0.0084 |
| −0.18 | 0.0512 | 0.0215 | 0.0070 |
| −0.16 | 0.0460 | 0.0181 | 0.0057 |
| −0.14 | 0.0391 | 0.0147 | 0.0044 |
| −0.12 | 0.0313 | 0.0113 | 0.0033 |
| −0.10 | 0.0233 | 0.0082 | 0.0023 |
| −0.08 | 0.0157 | 0.0054 | 0.0015 |
| −0.06 | 0.0092 | 0.0031 | 0.0008 |
| −0.04 | 0.0042 | 0.0014 | 0.0004 |
| −0.02 | 0.0011 | 0.0004 | 0.0001 |
| 0.00 | 0.0000 | 0.0000 | 0.0000 |
| 0.02 | 0.0011 | 0.0004 | 0.0001 |
| 0.04 | 0.0042 | 0.0014 | 0.0004 |
| 0.06 | 0.0092 | 0.0031 | 0.0008 |
| 0.08 | 0.0157 | 0.0054 | 0.0015 |
| 0.10 | 0.0233 | 0.0082 | 0.0023 |
| 0.12 | 0.0313 | 0.0113 | 0.0033 |
| 0.14 | 0.0391 | 0.0147 | 0.0044 |
| 0.16 | 0.0460 | 0.0181 | 0.0057 |
| 0.18 | 0.0512 | 0.0215 | 0.0070 |
| 0.20 | 0.0543 | 0.0248 | 0.0084 |
| 0.22 | 0.0548 | 0.0279 | 0.0099 |
| 0.24 | 0.0528 | 0.0308 | 0.0114 |

Its rises and masses are found in the same way. A rise that is smaller than the fit's miss gives only a rough mass.

| Along | Rise (meV) | Mass (mₑ) |
| --- | --- | --- |
| [0 0 1] | 4.20 | 1.5 |
| (0.37, 0.91, 0.18) | 1.40 | 4.4 |
| [2 −1 0] | 0.40 | 15 |

### Effective masses

The mass that counts for conduction averages over every valley and band that the carriers occupy. With one time τ between collisions, σ = ne²τ/m, so the calculated σ/τ and n give the tensor 1/m without any knowledge of τ.

For holes at 300 K, BoltzTraP2 returned these densities and conductivities, with σ/τ in 10¹⁶ S/(m s):

| Fermi level into the band (eV) | Holes per cm³ | xx | xy | xz | yy | yz | zz |
| --- | --- | --- | --- | --- | --- | --- | --- |
| −0.260 | 1.11×10¹⁶ | 0.0022 | 0.0023 | 0.0069 | 0.0040 | 0.0094 | 0.0290 |
| −0.240 | 2.40×10¹⁶ | 0.0048 | 0.0050 | 0.0150 | 0.0088 | 0.0204 | 0.0628 |
| −0.220 | 5.20×10¹⁶ | 0.0105 | 0.0107 | 0.0324 | 0.0190 | 0.0442 | 0.1360 |
| −0.200 | 1.13×10¹⁷ | 0.0227 | 0.0233 | 0.0703 | 0.0411 | 0.0959 | 0.2948 |
| −0.180 | 2.44×10¹⁷ | 0.0492 | 0.0505 | 0.1523 | 0.0891 | 0.2078 | 0.6389 |
| −0.160 | 5.30×10¹⁷ | 0.1065 | 0.1093 | 0.3301 | 0.1931 | 0.4502 | 1.3841 |
| −0.140 | 1.15×10¹⁸ | 0.2306 | 0.2367 | 0.7147 | 0.4181 | 0.9748 | 2.9969 |
| −0.120 | 2.48×10¹⁸ | 0.4987 | 0.5119 | 1.5455 | 0.9039 | 2.1078 | 6.4804 |
| −0.100 | 5.36×10¹⁸ | 1.0757 | 1.1039 | 3.3331 | 1.9482 | 4.5448 | 13.9737 |
| −0.080 | 1.15×10¹⁹ | 2.3075 | 2.3670 | 7.1465 | 4.1716 | 9.7410 | 29.9519 |
| −0.060 | 2.45×10¹⁹ | 4.8926 | 5.0139 | 15.1376 | 8.8123 | 20.6173 | 63.4026 |
| −0.040 | 5.13×10¹⁹ | 10.1358 | 10.3642 | 31.2878 | 18.1173 | 42.5482 | 130.8780 |

Between those rows, the 1.0×10¹⁷ holes per cm³ of a net doping of 10¹⁷ have this σ/τ, in the same unit:

```
    0.0201     0.0206     0.0623
    0.0206     0.0365     0.0850
    0.0623     0.0850     0.2614
```

Dividing by ne²/mₑ = 0.2818, also in that unit, gives 1/m in 1/mₑ:

```
    0.071     0.073     0.221
    0.073     0.129     0.302
    0.221     0.302     0.928
```

Its principal masses are 0.92 along [1 1 1], over 30 along (−0.08, 0.95, −0.30) and over 30 along (0.97, 0.01, −0.24). The conductivity mass of grains side by side is their harmonic mean, 2.66 mₑ. The Fermi level lies 0.203 eV from the edge, inside the gap, where one parabolic band of free electrons would hold 9.72×10¹⁵ per cm³. The density-of-states mass is therefore (1.00×10¹⁷/9.72×10¹⁵)^(2/3) = 4.73 mₑ.

With four different tenths of the k-points left out of the fit, though never the two at the edges, the conductivity mass is 2.684, 2.656, 2.672 and 2.680. Its largest change, 0.026 mₑ, is taken as the error from the sampling.

For electrons at 300 K, BoltzTraP2 returned these densities and conductivities, with σ/τ in 10¹⁶ S/(m s):

| Fermi level into the band (eV) | Electrons per cm³ | xx | xy | xz | yy | yz | zz |
| --- | --- | --- | --- | --- | --- | --- | --- |
| −0.258 | 1.16×10¹⁶ | 0.0003 | 0.0003 | 0.0000 | 0.0011 | −0.0009 | 0.0055 |
| −0.238 | 2.51×10¹⁶ | 0.0007 | 0.0007 | 0.0000 | 0.0024 | −0.0019 | 0.0119 |
| −0.218 | 5.45×10¹⁶ | 0.0015 | 0.0014 | 0.0001 | 0.0053 | −0.0041 | 0.0259 |
| −0.198 | 1.18×10¹⁷ | 0.0033 | 0.0031 | 0.0001 | 0.0114 | −0.0090 | 0.0561 |
| −0.178 | 2.56×10¹⁷ | 0.0071 | 0.0067 | 0.0003 | 0.0247 | −0.0194 | 0.1215 |
| −0.158 | 5.54×10¹⁷ | 0.0154 | 0.0144 | 0.0006 | 0.0534 | −0.0420 | 0.2632 |
| −0.138 | 1.20×10¹⁸ | 0.0332 | 0.0312 | 0.0012 | 0.1155 | −0.0910 | 0.5695 |
| −0.118 | 2.60×10¹⁸ | 0.0717 | 0.0673 | 0.0026 | 0.2494 | −0.1966 | 1.2298 |
| −0.098 | 5.61×10¹⁸ | 0.1539 | 0.1445 | 0.0054 | 0.5358 | −0.4235 | 2.6446 |
| −0.078 | 1.21×10¹⁹ | 0.3263 | 0.3068 | 0.0105 | 1.1396 | −0.9053 | 5.6349 |
| −0.058 | 2.57×10¹⁹ | 0.6753 | 0.6362 | 0.0174 | 2.3730 | −1.9049 | 11.7787 |
| −0.038 | 5.36×10¹⁹ | 1.3313 | 1.2587 | 0.0162 | 4.7354 | −3.8817 | 23.6861 |

Between those rows, the 1.0×10¹⁷ electrons per cm³ of a net doping of 10¹⁷ have this σ/τ, in the same unit:

```
    0.002775     0.002603     0.000105
    0.002603     0.009638    -0.007584
    0.000105    -0.007584     0.047492
```

Dividing by ne²/mₑ = 0.2818, also in that unit, gives 1/m in 1/mₑ:

```
    0.00985     0.00924     0.00037
    0.00924     0.03420    -0.02691
    0.00037    -0.02691     0.16854
```

Its principal masses are 5.8 along [0 0 1], over 30 along (0.37, 0.91, 0.18) and over 30 along [2 −1 0]. The conductivity mass of grains side by side is their harmonic mean, 14.1 mₑ. The Fermi level lies 0.202 eV from the edge, inside the gap, where one parabolic band of free electrons would hold 1.02×10¹⁶ per cm³. The density-of-states mass is therefore (1.00×10¹⁷/1.02×10¹⁶)^(2/3) = 4.58 mₑ.

With four different tenths of the k-points left out of the fit, though never the two at the edges, the conductivity mass is 14.17, 14.11, 14.26 and 14.23. Its largest change, 0.15 mₑ, is taken as the error from the sampling. BoltzTraP2's four fits and sums, for both carriers, took 20 s on 4 CPUs (AMD EPYC).

Hotter carriers reach further from the edge, where a band is no longer a parabola and other valleys begin:

| Carriers | T (K) | Lightest | Middle | Heaviest | Conductivity mass | Density-of-states mass |
| --- | --- | --- | --- | --- | --- | --- |
| holes | 300 | 0.924 | over 30 | over 30 | 2.66 | 4.73 |
| holes | 600 | 1.67 | over 30 | over 30 | 4.74 | 4.57 |
| holes | 900 | 2.54 | over 30 | over 30 | 7.16 | 4.28 |
| electrons | 300 | 5.76 | over 30 | over 30 | 14.1 | 4.58 |
| electrons | 600 | 12.7 | over 30 | over 30 | 28.9 | 3.90 |
| electrons | 900 | 20.1 | over 30 | over 30 | over 30 | 3.47 |

### The undoped crystal

A band holds carriers as N = 2(m kT/2πħ²)^(3/2) levels at its edge would, with m the density-of-states mass above. Heat then excites nᵢ = √(N_c N_v) exp(−E_g/2kT) of each kind. The gap is 2.458 eV, as these bands have it, and is kept at its value for atoms at rest.

| T (K) | N_c (per cm³) | N_v (per cm³) | E_g/2kT | nᵢ (per cm³) | Fermi level above the valence top (eV) |
| --- | --- | --- | --- | --- | --- |
| 300 | 2.46×10²⁰ | 2.58×10²⁰ | 47.53 | 0.574 | 1.229 |
| 600 | 5.46×10²⁰ | 6.94×10²⁰ | 23.77 | 2.94×10¹⁰ | 1.235 |
| 900 | 8.41×10²⁰ | 1.16×10²¹ | 15.84 | 1.30×10¹⁴ | 1.241 |

### Limits

A mass's error bar is its largest change when a tenth of the k-points is left out of the fit. That covers the sampling alone, and not the functional or the model. Along (−0.08, 0.95, −0.30) and (0.97, 0.01, −0.24) the holes' mass is over 3, so their motion that way would be by hopping, and band transport's values along it aren't to be believed. Any open shell's filling is the one in which the run settled, and wasn't compared with others. No Boltzmann mobility is given. Moments that heat has disordered would scatter the carriers and change their bands, which this calculation leaves out. Whether the crystal can be doped is a question for its defects.

## Thermoelectric transport in Ga3CoCl6 (F2)

The bands are VASP's, in r²SCAN, with a Hubbard U where the polymorph has one.

The values are those of state F2-1, which stands for the polymorph. The bands, and any rates of scattering, are those of the calculation of the carriers.

### From the bands alone

The Seebeck coefficient S is the mean entropy that a carrier takes with it, over its charge. It depends on how the time between collisions changes with energy, and not on its size, so with few carriers, all of one kind, the bands nearly settle it. Rigid bands are filled to each doping. Two simple models show how much it hangs on the scattering: one time for all carriers, and a rate in proportion to the density of states, as sound waves give. σ/τ is the conductivity for each second of that one time. A mean S is tr(σS)/tr σ, in which each direction counts by its conductivity, so off-diagonal terms can put it outside the three entries shown. The second model's rate can turn the sign of S, which is that model's doing and no prediction. Where heat excites about as many carriers as the doping gives, electrons and holes cancel in S, which then hangs on the gap and on the ratio of their times.

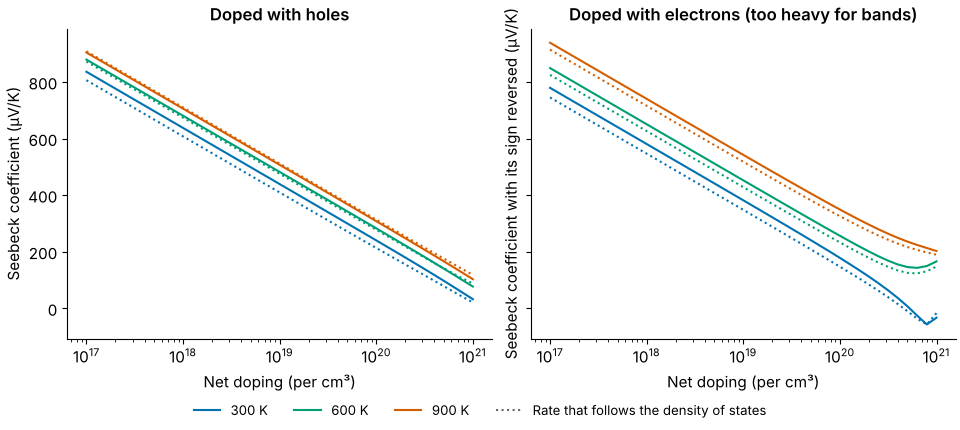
The Seebeck coefficient of Ga3CoCl6 (F2) from its bands alone, for grains side by side. Solid lines give every carrier the same time between collisions, and dotted ones a rate of scattering in proportion to the density of states. Where the carriers are too heavy for bands, the values are only formal.

With holes, BoltzTraP2's sums give the following, with S in μV/K:

| T (K) | Net doping per cm³ | Fermi level into the band (eV) | S xx | S yy | S zz | Mean S | Mean S in the second model | σ/τ (S/(m s)) |
| --- | --- | --- | --- | --- | --- | --- | --- | --- |
| 300 | 10¹⁷ | −0.203 | +901 | +813 | +828 | +836 | +806 | 1.06×10¹⁵ |
| 300 | 3×10¹⁷ | −0.175 | +806 | +718 | +733 | +741 | +711 | 3.18×10¹⁵ |
| 300 | 10¹⁸ | −0.144 | +703 | +615 | +630 | +637 | +608 | 1.06×10¹⁶ |
| 300 | 3×10¹⁸ | −0.115 | +608 | +520 | +535 | +543 | +513 | 3.18×10¹⁶ |
| 300 | 10¹⁹ | −0.084 | +505 | +417 | +431 | +439 | +409 | 1.06×10¹⁷ |
| 300 | 3×10¹⁹ | −0.055 | +412 | +323 | +336 | +344 | +315 | 3.13×10¹⁷ |
| 300 | 10²⁰ | −0.021 | +315 | +222 | +232 | +240 | +213 | 1.01×10¹⁸ |
| 300 | 3×10²⁰ | +0.014 | +233 | +135 | +135 | +143 | +121 | 2.73×10¹⁸ |
| 300 | 10²¹ | +0.069 | +139 | +62 | +20 | +32 | +21 | 5.81×10¹⁸ |
| 600 | 10¹⁷ | −0.457 | +942 | +894 | +872 | +879 | +872 | 5.94×10¹⁴ |
| 600 | 3×10¹⁷ | −0.400 | +848 | +800 | +778 | +784 | +777 | 1.78×10¹⁵ |
| 600 | 10¹⁸ | −0.338 | +744 | +696 | +674 | +681 | +674 | 5.94×10¹⁵ |
| 600 | 3×10¹⁸ | −0.281 | +649 | +601 | +579 | +586 | +579 | 1.78×10¹⁶ |
| 600 | 10¹⁹ | −0.219 | +545 | +498 | +475 | +482 | +475 | 5.92×10¹⁶ |
| 600 | 3×10¹⁹ | −0.162 | +451 | +403 | +381 | +387 | +381 | 1.76×10¹⁷ |
| 600 | 10²⁰ | −0.097 | +346 | +301 | +276 | +283 | +277 | 5.70×10¹⁷ |
| 600 | 3×10²⁰ | −0.035 | +249 | +209 | +179 | +186 | +184 | 1.57×10¹⁸ |
| 600 | 10²¹ | +0.048 | +130 | +117 | +69 | +77 | +88 | 3.79×10¹⁸ |
| 900 | 10¹⁷ | −0.726 | +957 | +934 | +898 | +904 | +908 | 3.93×10¹⁴ |
| 900 | 3×10¹⁷ | −0.640 | +862 | +839 | +804 | +809 | +814 | 1.18×10¹⁵ |
| 900 | 10¹⁸ | −0.547 | +758 | +736 | +700 | +706 | +710 | 3.93×10¹⁵ |
| 900 | 3×10¹⁸ | −0.462 | +664 | +641 | +605 | +611 | +615 | 1.18×10¹⁶ |
| 900 | 10¹⁹ | −0.368 | +560 | +537 | +501 | +507 | +512 | 3.92×10¹⁶ |
| 900 | 3×10¹⁹ | −0.282 | +465 | +443 | +407 | +412 | +417 | 1.17×10¹⁷ |
| 900 | 10²⁰ | −0.187 | +361 | +339 | +302 | +308 | +313 | 3.80×10¹⁷ |
| 900 | 3×10²⁰ | −0.096 | +264 | +246 | +206 | +212 | +219 | 1.06×10¹⁸ |
| 900 | 10²¹ | +0.017 | +153 | +146 | +97 | +103 | +118 | 2.77×10¹⁸ |

With four different tenths of the k-points left out of the fit, the mean S at 300 K and 10¹⁹ holes per cm³ is +438.3, +438.2, +438.8 and +439.0.

With electrons, which are too heavy for band transport, so that these are formal values, BoltzTraP2's sums give the following, with S in μV/K:

| T (K) | Net doping per cm³ | Fermi level into the band (eV) | S xx | S yy | S zz | Mean S | Mean S in the second model | σ/τ (S/(m s)) |
| --- | --- | --- | --- | --- | --- | --- | --- | --- |
| 300 | 10¹⁷ | −0.202 | −769 | −784 | −778 | −779 | −745 | 2.00×10¹⁴ |
| 300 | 3×10¹⁷ | −0.173 | −674 | −690 | −684 | −684 | −650 | 5.99×10¹⁴ |
| 300 | 10¹⁸ | −0.142 | −570 | −586 | −580 | −581 | −547 | 1.99×10¹⁵ |
| 300 | 3×10¹⁸ | −0.114 | −476 | −491 | −485 | −486 | −452 | 5.97×10¹⁵ |
| 300 | 10¹⁹ | −0.082 | −372 | −387 | −381 | −382 | −348 | 1.97×10¹⁶ |
| 300 | 3×10¹⁹ | −0.053 | −277 | −293 | −285 | −286 | −253 | 5.74×10¹⁶ |
| 300 | 10²⁰ | −0.020 | −173 | −189 | −177 | −178 | −147 | 1.73×10¹⁷ |
| 300 | 3×10²⁰ | +0.016 | −82 | −99 | −66 | −69 | −44 | 3.81×10¹⁷ |
| 300 | 10²¹ | +0.095 | −131 | −137 | +127 | +33 | +17 | 2.38×10¹⁷ |
| 600 | 10¹⁷ | −0.445 | −941 | −962 | −819 | −849 | −825 | 9.76×10¹³ |
| 600 | 3×10¹⁷ | −0.388 | −846 | −868 | −725 | −754 | −730 | 2.93×10¹⁴ |
| 600 | 10¹⁸ | −0.326 | −743 | −764 | −621 | −650 | −626 | 9.75×10¹⁴ |
| 600 | 3×10¹⁸ | −0.269 | −648 | −669 | −526 | −556 | −532 | 2.92×10¹⁵ |
| 600 | 10¹⁹ | −0.206 | −545 | −566 | −422 | −452 | −428 | 9.67×10¹⁵ |
| 600 | 3×10¹⁹ | −0.149 | −452 | −473 | −327 | −358 | −334 | 2.85×10¹⁶ |
| 600 | 10²⁰ | −0.083 | −353 | −373 | −222 | −256 | −233 | 8.95×10¹⁶ |
| 600 | 3×10²⁰ | −0.017 | −275 | −291 | −124 | −172 | −150 | 2.26×10¹⁷ |
| 600 | 10²¹ | +0.086 | −229 | −228 | −52 | −166 | −148 | 5.16×10¹⁷ |
| 900 | 10¹⁷ | −0.701 | −1007 | −1017 | −870 | −938 | −914 | 7.90×10¹³ |
| 900 | 3×10¹⁷ | −0.616 | −912 | −922 | −776 | −844 | −819 | 2.37×10¹⁴ |
| 900 | 10¹⁸ | −0.522 | −809 | −818 | −672 | −740 | −716 | 7.90×10¹⁴ |
| 900 | 3×10¹⁸ | −0.437 | −714 | −724 | −577 | −646 | −621 | 2.37×10¹⁵ |
| 900 | 10¹⁹ | −0.343 | −611 | −620 | −474 | −542 | −518 | 7.88×10¹⁵ |
| 900 | 3×10¹⁹ | −0.257 | −516 | −526 | −379 | −449 | −424 | 2.35×10¹⁶ |
| 900 | 10²⁰ | −0.161 | −415 | −423 | −276 | −349 | −325 | 7.64×10¹⁶ |
| 900 | 3×10²⁰ | −0.066 | −326 | −332 | −185 | −267 | −245 | 2.17×10¹⁷ |
| 900 | 10²¹ | +0.061 | −232 | −234 | −110 | −202 | −189 | 6.89×10¹⁷ |

With four different tenths of the k-points left out of the fit, the mean S at 300 K and 10¹⁹ electrons per cm³ is −381.5, −381.7, −381.1 and −381.5.

### Limits

The error bar on a Seebeck coefficient from the bands alone is its largest change when a tenth of the k-points is left out of the fit. That covers the sampling alone, and not the functional or the model. Along (−0.08, 0.95, −0.30) and (0.97, 0.01, −0.24) the holes' mass is over 3, so their motion that way would be by hopping, and band transport's values along it aren't to be believed. U − J is 2.4 eV on Co d, as fixed by matching HSE06's moment in this compound. The moments were started parallel, which needn't be the lowest order, and the cell ended with 6.0 μB. That state is kept at every temperature. That parts the two spins' edges by 29 meV for holes and 201 meV for electrons. Once heat disorders the moments both spins would count alike, which can double a band's effective density of states and add up to (k/e) ln 2 to the size of its Seebeck coefficient. Any open shell's filling is the one in which the run settled, and wasn't compared with others. No power factor is given. Moments that heat has disordered would scatter the carriers and change their bands, which this calculation leaves out. The electrons are so heavy that they may hop, and the Seebeck coefficient of a band then doesn't apply. The bands are taken as rigid, and as they are at 0 K. Whether the crystal can be doped so far, or survives these temperatures, isn't decided here.
